# Simulated properties of Mn3Sn2SO9, polymorph S2

The nominal charges in Mn3Sn2SO9 are Mn +4, Sn +4, S -2 and O -2. A structure search gave the polymorphs and their orderings their names. “The learned potential” is the interatomic potential of that search. Our DFT code, like VASP, is a plane-wave DFT code. r²SCAN+EpsX is a hybrid whose share of exact exchange is set by the crystal's calculated ε∞. These logs supplement a report on the compound, whose other calculations supply the inputs that aren't derived here.

S2, an ordered state, as relaxed in r²SCAN+rVV10 with no U, in fractional coordinates:
P1; a 5.334, b 8.136, c 8.766, α 86.4, β 89.8, γ 77.9
Mn 0.822 0.499 0.673
Mn 0.586 0.174 0.049
Mn 0.702 0.813 0.980
Mn 0.493 0.466 0.343
Mn 0.065 0.183 0.463
Mn 0.169 0.807 0.578
Sn 0.160 0.863 0.188
Sn 0.672 0.853 0.373
Sn 0.572 0.161 0.664
Sn 0.081 0.135 0.843
S 0.294 0.589 0.888
S 0.017 0.403 0.137
O 0.692 0.333 0.516
O 0.945 0.020 0.672
O 0.462 0.978 0.180
O 0.871 0.694 0.534
O 0.194 0.296 0.675
O 0.381 0.715 0.366
O 0.943 0.994 0.009
O 0.460 0.028 0.856
O 0.952 0.995 0.353
O 0.437 0.014 0.514
O 0.171 0.363 0.290
O 0.431 0.654 0.748
O 0.762 0.347 0.175
O 0.009 0.660 0.854
O 0.726 0.292 0.834
O 0.170 0.263 0.039
O 0.372 0.697 0.018
O 0.881 0.729 0.197
Mn has 4 to 6 O at 1.98–2.47 Å (uncounted ones from 2.45); Sn has 6 O at 2.00–2.21 Å; S–O contacts of 1.53–1.59 Å.
By those neighbours, the Mn polyhedra share corners, edges and faces with one another and form a three-dimensional network; the Sn polyhedra share corners and edges with one another and form sheets. All the bonds between cations and anions together form isolated groups and a three-dimensional network.

A calculation below may use another cell or other axes, or relax the structure again.

## Magnetism of Mn3Sn2SO9, polymorph S2

These runs look for the magnetic ground state. They fix a Hubbard U, try several fillings of the open shells, and go on to compare spin orders where there are any to compare.

Starting structure, polymorph S2, as r²SCAN+rVV10 relaxed it
atoms  volume (Å³ an atom)
30     12.374

Our DFT code, linear response in r²SCAN+U, polymorph S2, in a first state, with U in = Mn 4.0 eV, cell repeated 2×1×1
Crystal: 60 atoms, lattice volume = 742.447 Å³
Mn (atom 20 and its equivalents): n₀ = 5.1737, χ₀ = -0.0407 eV⁻¹, χ = -0.0363 eV⁻¹, U = 2.984 eV
Mn (atom 21 and its equivalents): n₀ = 5.1812, χ₀ = -0.0403 eV⁻¹, χ = -0.0358 eV⁻¹, U = 3.107 eV
Mn (atom 22 and its equivalents): n₀ = 5.1815, χ₀ = -0.0406 eV⁻¹, χ = -0.0361 eV⁻¹, U = 3.092 eV
Mn (atom 23 and its equivalents): n₀ = 5.1804, χ₀ = -0.0436 eV⁻¹, χ = -0.0382 eV⁻¹, U = 3.187 eV
Mn (atom 24 and its equivalents): n₀ = 5.1930, χ₀ = -0.0414 eV⁻¹, χ = -0.0366 eV⁻¹, U = 3.134 eV
Mn (atom 25 and its equivalents): n₀ = 5.1851, χ₀ = -0.0416 eV⁻¹, χ = -0.0369 eV⁻¹, U = 3.060 eV

Our DFT code, linear response in r²SCAN+U, polymorph S2, in the lowest state of the search below, with U in = Mn 3.09 eV, cell repeated 2×1×1
Crystal: 60 atoms, lattice volume = 742.447 Å³
Mn (atom 20 and its equivalents): n₀ = 5.1859, χ₀ = -0.0456 eV⁻¹, χ = -0.0399 eV⁻¹, U = 3.139 eV
Mn (atom 21 and its equivalents): n₀ = 5.1939, χ₀ = -0.0450 eV⁻¹, χ = -0.0393 eV⁻¹, U = 3.256 eV
Mn (atom 22 and its equivalents): n₀ = 5.1943, χ₀ = -0.0454 eV⁻¹, χ = -0.0396 eV⁻¹, U = 3.243 eV
Mn (atom 23 and its equivalents): n₀ = 5.1935, χ₀ = -0.0487 eV⁻¹, χ = -0.0419 eV⁻¹, U = 3.316 eV
Mn (atom 24 and its equivalents): n₀ = 5.2061, χ₀ = -0.0461 eV⁻¹, χ = -0.0400 eV⁻¹, U = 3.278 eV
Mn (atom 25 and its equivalents): n₀ = 5.1985, χ₀ = -0.0465 eV⁻¹, χ = -0.0405 eV⁻¹, U = 3.202 eV

U by element, polymorph S2. The U used comes from the state before the last search, as the mean over that element's sites, and the last column is how far it moves when recalculated in that search's lowest state
element  U used (eV)  from             change (eV)
Mn       3.09         linear response  0.15

Occupation-matrix control in r²SCAN+U, polymorph S2, Mn with 3 electrons: 12 of 12 starts converged, and the lowest 10 end within 1 meV an ion of each other
above lowest (eV an ion)  gap (eV)  moments (μB)
0.0000                    2.03      Mn |m| 4.05 to 4.25

Our DFT code, U-ramping in r²SCAN+U, polymorph S2 (some columns)
ramp step   1: up U = 0.0000 eV  F+E_penalty+E_count = -59628.95768228 eV  (n_scf = 26, accepted)
ramp step   2: up U = 0.2500 eV  F+E_penalty+E_count = -59628.73374898 eV  (n_scf = 11, accepted)
ramp step   3: up U = 0.5000 eV  F+E_penalty+E_count = -59628.51436818 eV  (n_scf = 11, accepted)
ramp step   4: up U = 1.0000 eV  F+E_penalty+E_count = -59628.08875110 eV  (n_scf = 12, accepted)
ramp step   5: up U = 1.5000 eV  F+E_penalty+E_count = -59627.67986514 eV  (n_scf = 12, accepted)
ramp step   6: up U = 2.2500 eV  F+E_penalty+E_count = -59627.09599712 eV  (n_scf = 12, accepted)
ramp step   7: up U = 3.0000 eV  F+E_penalty+E_count = -59626.54511300 eV  (n_scf = 12, accepted)
ramp step   8: up U = 3.0900 eV  F+E_penalty+E_count = -59626.48110629 eV  (n_scf = 9, accepted)

The routes to the ground state at that U, polymorph S2. Each is named for its start, which the run is free to leave. The fillings tried have the nominal charge's count of electrons, or one within an electron of it. Where none of them beat the state that the search began with, an element's lowest filling is that state's
route                          E (eV)        gap (eV)  moments (μB)
lowest of all                  -59626.55347  2.429     Mn -4.09,-4.24,+4.25,+4.04,-4.15,+4.14
each element's lowest filling  -59626.4811   2.029     Mn +4.10,+4.24,+4.25,+4.05,+4.16,+4.14
Our code's search              -59626.55347  2.429     Mn -4.09,-4.24,+4.25,+4.04,-4.15,+4.14
U-ramping                      -59626.48111  2.028     Mn +4.10,+4.24,+4.25,+4.05,+4.16,+4.14

The state that goes on, after relaxation of the cell and atoms in r²SCAN+U+D4, polymorph S2
state      atoms  volume (Å³ an atom)  space group  E (eV)        gap (eV)  moments (μB)
filling 1  30     12.54                P1           -59629.56573  2.106     Mn +4.14,+4.27,+4.27,+4.08,+4.19,+4.17

The primitive cell to which the supercells and wavevectors below refer, and its spins, polymorph S2
a =   5.3455  -0.0034  -0.0019  (Å; length 5.346)
b =   1.7326   8.0138   0.0236  (Å; length 8.199)
c =   0.0321   0.5401   8.7824  (Å; length 8.799)
element  fractional position   moment (μB)
Mn       0.8222 0.4987 0.6730  +4.14
Mn       0.5858 0.1743 0.0485  +4.27
Mn       0.7032 0.8134 0.9790  +4.27
Mn       0.4918 0.4682 0.3425  +4.08
Mn       0.0643 0.1832 0.4628  +4.19
Mn       0.1693 0.8078 0.5773  +4.17

Collinear spin orders in r²SCAN+U, polymorph S2: the lowest 14 of 51, each against parallel spins in its own supercell (rows of the matrix on the primitive cell)
supercell    spins         above parallel (meV a primitive cell)  gap (eV)
101/010/002  uuudduddduud  -65.233                                2.56
100/010/002  uuududdddudu  -63.698                                2.56
100/010/001  uuddud        -61.787                                2.50
100/010/001  uduudd        -61.426                                2.60
101/011/002  uudddudduuud  -61.245                                2.60
200/010/001  ududdududuud  -61.098                                2.57
200/010/001  uudddudduuud  -60.440                                2.51
100/010/001  ududud        -56.915                                2.49
101/010/002  udddduduuuud  -56.309                                2.52
101/011/002  ududuudududd  -54.392                                2.55
100/010/001  uddudd        -53.753                                2.56
100/010/001  uuudud        -51.850                                2.49
100/010/001  udddud        -51.283                                2.50
101/010/002  uuuuuudddddd  -47.791                                2.56

The order that is called the lowest from here on, polymorph S2
uuudduddduud in 101/010/002

Our DFT code, HSE06, polymorph S2, the lowest order, run in supercell 101/010/002
Crystal: 60 atoms, lattice volume = 752.401 Å³
Magnetization: 0.0000 μB (266.0000 up, 266.0000 down)
Absolute magnetization: 58.6355 μB (∫|ρ↑−ρ↓|, with the PAW one-centre terms)
E sigma→0 (E₀):  -119041.087999 eV

Our DFT code, HSE06, polymorph S2, a rival (uuddud in 100/010/001), run in supercell 101/010/002
Crystal: 60 atoms, lattice volume = 752.401 Å³
Magnetization: 0.0000 μB (266.0000 up, 266.0000 down)
Absolute magnetization: 58.6447 μB (∫|ρ↑−ρ↓|, with the PAW one-centre terms)
E sigma→0 (E₀):  -119041.079077 eV

That rival above the lowest order, polymorph S2. It is the closest among the orders that fit one supercell with the lowest, kept their moments before the hybrid and differ from it in the fitted pairs' alignments. The hybrid's difference is rounded to a hundredth of a meV
functional  meV a primitive cell
r²SCAN+U    3.447
HSE06       4.460
other orders that lie below that rival in r²SCAN+U and weren't run in HSE06: 1, the nearest within 1.535 meV of the lowest

Classical Monte Carlo on the fitted couplings, without anisotropy, polymorph S2. Those that aren't determined keep the damped fit's own values. The order parameter m is the root of the spins' share in their strongest wavevector, and the other columns are the largest cell's. χ is from the net moment's mean square with nothing subtracted, so in a cell with a net moment it grows with the cell
T (K)  m, 576 spins  m, 1152 spins  m, 3456 spins  C (k_B a spin)  χ (μB/T a spin)  net moment / saturation  wavevector
3.25   0.766         0.758          0.755          1.16            0.102            0.005                    0.5 0 0.5
4.32   0.725         0.722          0.706          1.00            0.0782           0.005                    0.5 0 0.5
5.34   0.690         0.684          0.672          0.99            0.0875           0.005                    0.5 0 0.5
7.08   0.620         0.605          0.585          0.96            0.0707           0.006                    0.5 0 0.5
9.4    0.462         0.447          0.425          1.00            0.0649           0.006                    0.5 0 0.5
11.6   0.291         0.231          0.159          1.04            0.0631           0.007                    0.417 0 0.5
15.4   0.223         0.168          0.108          0.86            0.061            0.008                    0.417 0 0.5
20     0.205         0.155          0.095          0.61            0.0563           0.008                    0.417 0.875 0.667
25.3   0.197         0.146          0.090          0.67            0.0515           0.009                    0.5 0 0.333

Peaks in that Monte Carlo, polymorph S2
spins  peak of m's variance (K)  maximum of smoothed C (K)  its height (k_B a spin)
576    10.26                     10.1                       1.37
1152   10.62                     9.4                        1.43
3456   10.17                     2.28                       1.32
peak of m's variance for 8 sets of couplings drawn from the fit's errors, each cooled through half as many temperatures, 576 spins (K): 8.0, 21.14, 6.86, 9.06, 7.95, 7.01, 10.65, 10.56
their standard deviation (K): 4.67
m at the lowest temperature (1.6 K), from the smallest cell to the largest: 0.822, 0.760, 0.790
the largest cell's strongest wavevector at the 30 temperatures below the peak: 0.5 0 0.5 at 30
its highest m there: 0.790

The lowest order after its own relaxation in r²SCAN+U+D4, polymorph S2. A supercell has its own k-mesh, so this energy doesn't compare with the primitive cell's
state         atoms  volume (Å³ an atom)  space group  E (eV)         gap (eV)  moments (μB)
lowest order  60     12.522               P1           -119259.26905  2.562     Mn |m| 4.06 to 4.27



Our DFT code, the lowest of the runs with spin–orbit coupling, polymorph S2. Fully relativistic potentials give this energy a zero of its own
Magnetization: |M| = 0.0000 μB,  M = (-0.0000, -0.0000, +0.0000) μB
E sigma→0 (E₀):  -119155.753646 eV
--- Hubbard shell moments (per corrected site; Tr N in electrons; μ in μ_B) ---
  shell 0 (Mn): Tr N=5.1872  μ_S=(+4.6514, +0.9921, -0.0433)  μ_L=(+0.0006, +0.0002, -0.0000)  μ=(+4.6521, +0.9923, -0.0433)
  shell 1 (Mn): Tr N=5.1904  μ_S=(+4.6540, +0.9927, -0.0433)  μ_L=(+0.0005, +0.0001, +0.0001)  μ=(+4.6546, +0.9928, -0.0432)
  shell 2 (Mn): Tr N=5.1886  μ_S=(+4.6567, +0.9932, -0.0433)  μ_L=(+0.0006, +0.0002, -0.0001)  μ=(+4.6573, +0.9934, -0.0434)
  shell 3 (Mn): Tr N=5.1939  μ_S=(-4.6331, -0.9882, +0.0432)  μ_L=(-0.0009, -0.0002, +0.0001)  μ=(-4.6340, -0.9884, +0.0432)
  shell 4 (Mn): Tr N=5.2022  μ_S=(-4.6450, -0.9907, +0.0432)  μ_L=(-0.0006, -0.0002, +0.0001)  μ=(-4.6455, -0.9909, +0.0433)
  (the other shells' lines are left out)

Our DFT code, high-frequency dielectric tensor by linear response in HSE06, polymorph S2, and the hybrid's share of exact exchange
  3.746    0.005    0.011
  0.005    3.429    0.028
  0.011    0.028    3.638
3 / trace = 3 / 10.813 = 0.277
Our DFT code warned that the k-mesh looks too coarse for this response.

On the structure relaxed in r2SCAN+EpsX+D4, polymorph S2 (60 atoms, P1, 12.163 Å³ an atom). The gaps are between the points of a coarse k-mesh, and so are upper limits
method and order                E (eV)         gap (eV)  net moment (μB)  moments (μB)
r2SCAN+EpsX+D4, lowest order    -119237.66604  4.801     0.0              Mn |m| 4.07 to 4.28
r2SCAN+EpsX+D4, parallel spins  -119237.49336  4.314     60.0             O |m| 0.02 to 0.11 Mn |m| 4.08 to 4.28
HSE06+D4, lowest order          -119055.00554  3.313     0.0              Mn |m| 4.02 to 4.23

The lowest order's own cell after that relaxation, and its moments over 0.3 μB, polymorph S2
a =   1.7188   7.9302   0.0159  (Å; length 8.114)
b =  -5.2623   0.5277   8.6928  (Å; length 10.175)
c =   5.3268   0.5245   8.6893  (Å; length 10.206)
element  fractional position   moment (μB)
Mn       0.4988 0.9245 0.7470  +4.13
Mn       0.1734 0.7311 0.3180  +4.27
Mn       0.8147 0.1378 0.8409  +4.28
Mn       0.4675 0.9255 0.4181  -4.07
Mn       0.1826 0.1994 0.2637  -4.19
Mn       0.8072 0.2044 0.3725  +4.16
Mn       0.4988 0.4245 0.2470  -4.13
Mn       0.1734 0.2311 0.8180  -4.27
Mn       0.8147 0.6378 0.3409  -4.28
Mn       0.4675 0.4255 0.9181  +4.07
Mn       0.1826 0.6994 0.7637  +4.19
Mn       0.8072 0.7044 0.8725  -4.16

### Limits

An order is the lowest only among the collinear ones that were tried, and on the one state of the open shells that they started from. Any temperature is for classical spins with fitted couplings. For an open f shell that isn't half filled, those leave out the shell's large anisotropy, and the temperature is no prediction.

## Charges and bonding of Mn3Sn2SO9 in polymorph S2

It is one ordered structure, in space group P1.

Bader's analysis divides space at the surfaces across which the electron density has no gradient, so that each nucleus has a basin. The basins were found in the density of all electrons, rebuilt from the projector-augmented waves, with the weights of Yu and Trinkle in critic2. The smooth valence density was then added up in them, since a grid can't resolve the cusps at the nuclei.

The cell has 30 atoms, and these vectors in Å, which fix the axes x, y and z and all fractional coordinates: a₁ = (5.3345, -0.0078, 0.0004); a₂ = (1.7223, 7.9519, 0.0183); a₃ = (0.0354, 0.5294, 8.7497). The density is that of r²SCAN+rVV10 in VASP at 600 eV, on a 3×2×2 mesh of k-points, and is tabulated on a grid of 90×144×150 points. A Hubbard U − J of 1.7 eV on the d shell of Mn is added, as calculated in VASP for this composition, chosen within the range tried to match HSE06's moment, and the structure is kept as it was relaxed, without a U and with the relaxation's own spins. The spins are in the lowest collinear order that was found for a cell of 30 atoms, with opposed sublattices.

```
       N       E                     dE             d eps       ncg     rms          rms(c)
DAV:   1     0.895714714683E+04    0.89571E+04   -0.85846E+04  9328   0.954E+03
DAV:   2     0.373153079230E+04   -0.52256E+04   -0.46355E+04  7728   0.266E+03
DAV:   3     0.851282842187E+03   -0.28802E+04   -0.27492E+04  8736   0.120E+03
DAV:   4    -0.711540087806E+02   -0.92244E+03   -0.85818E+03  9688   0.780E+02
DAV:   5    -0.357430996086E+03   -0.28628E+03   -0.26841E+03  9960   0.604E+02
DAV:   6    -0.444897776223E+03   -0.87467E+02   -0.83882E+02 10240   0.380E+02    0.577E+01
DAV:   7    -0.359166475376E+03    0.85731E+02   -0.29626E+02 10024   0.252E+02    0.372E+01
DAV:   8    -0.359175584024E+03   -0.91086E-02   -0.93844E+01 10240   0.144E+02    0.261E+01
DAV:   9    -0.360588079552E+03   -0.14125E+01   -0.63127E+01 10240   0.132E+02    0.151E+01
DAV:  10    -0.362021045624E+03   -0.14330E+01   -0.24506E+01 10104   0.107E+02    0.125E+01
DAV:  11    -0.362942565879E+03   -0.92152E+00   -0.63233E+00 10112   0.341E+01    0.396E+00
DAV:  12    -0.363039486654E+03   -0.96921E-01   -0.27590E+00  9984   0.258E+01    0.442E+00
DAV:  13    -0.363135173863E+03   -0.95687E-01   -0.94990E-01 10240   0.123E+01    0.442E+00
DAV:  14    -0.363136969870E+03   -0.17960E-02   -0.30097E-01 10240   0.626E+00    0.269E+00
DAV:  15    -0.363137321164E+03   -0.35129E-03   -0.21808E-01  9984   0.641E+00    0.142E+00
DAV:  16    -0.363148283862E+03   -0.10963E-01   -0.10329E-01 10216   0.382E+00    0.700E-01
DAV:  17    -0.363145616987E+03    0.26669E-02   -0.31715E-02  9744   0.327E+00    0.450E-01
DAV:  18    -0.363145444782E+03    0.17221E-03   -0.25501E-02 10240   0.143E+00    0.212E-01
DAV:  19    -0.363146132439E+03   -0.68766E-03   -0.70043E-03  8920   0.115E+00    0.107E-01
DAV:  20    -0.363146521851E+03   -0.38941E-03   -0.30803E-03 10040   0.647E-01    0.659E-02
DAV:  21    -0.363146672740E+03   -0.15089E-03   -0.14530E-03  8520   0.545E-01    0.862E-02
DAV:  22    -0.363146764412E+03   -0.91672E-04   -0.72557E-04  8104   0.281E-01    0.417E-02
DAV:  23    -0.363146778475E+03   -0.14064E-04   -0.32023E-04  5440   0.202E-01    0.256E-02
DAV:  24    -0.363146801991E+03   -0.23515E-04   -0.17058E-04  5328   0.111E-01    0.728E-03
DAV:  25    -0.363146817832E+03   -0.15841E-04   -0.82340E-05  4744   0.930E-02    0.405E-03
DAV:  26    -0.363146821792E+03   -0.39600E-05   -0.40908E-05  4488   0.584E-02
   1 F= -.36314682E+03 E0= -.36314682E+03  d E =-.947020E-12  mag=    -0.0000
```

This is critic2's table, with the atoms in order of atomic number. Volumes are in bohr³, each of 0.14818 Å³. The last column has the valence electrons in each basin, and the columns cp, ncp and mult, which label the sites, aren't used. Nor are Pop and Lap, the sums of the whole density and its Laplacian, which the cusps spoil.

```
* Integrated atomic properties
# Integrable properties 1 to 4
# Id   cp   ncp   Name  Z   mult     Volume            Pop             Lap          electrons
  1    1    1      O    8   --   9.57814622E+01  9.37097875E+00  2.69164988E-02  7.37602561E+00
  2    2    2      O    8   --   8.70901329E+01  9.37308844E+00 -1.53786066E-01  7.34710458E+00
  3    3    3      O    8   --   8.72037427E+01  9.32011528E+00 -1.25496074E-02  7.32391575E+00
  4    4    4      O    8   --   1.05566490E+02  9.34482423E+00  1.39773894E-01  7.34359788E+00
  5    5    5      O    8   --   9.61193727E+01  9.32549131E+00 -3.29162704E-01  7.34650861E+00
  6    6    6      O    8   --   9.01798590E+01  9.38421381E+00  5.78587918E-02  7.35819424E+00
  7    7    7      O    8   --   8.21280140E+01  9.34292331E+00 -1.03123037E-01  7.34181744E+00
  8    8    8      O    8   --   8.85778063E+01  9.31099988E+00 -1.82483594E-02  7.33101003E+00
  9    9    9      O    8   --   8.98762808E+01  9.36577398E+00 -2.29452518E-01  7.35343045E+00
  10   10   10     O    8   --   9.47843696E+01  9.35644539E+00 -3.13383444E-01  7.34416552E+00
  11   11   11     O    8   --   9.79752468E+01  9.32892536E+00 -2.62359984E-02  7.35393841E+00
  12   12   12     O    8   --   9.80902786E+01  9.37013674E+00 -1.36096247E-03  7.35359451E+00
  13   13   13     O    8   --   9.51814738E+01  9.35097553E+00 -4.49222675E-02  7.35693551E+00
  14   14   14     O    8   --   9.32788788E+01  9.40881854E+00  1.67331124E-02  7.35810024E+00
  15   15   15     O    8   --   8.91684603E+01  9.36008083E+00 -7.51996635E-02  7.34237566E+00
  16   16   16     O    8   --   8.12934261E+01  9.37182300E+00 -5.08915757E-02  7.35153327E+00
  17   17   17     O    8   --   9.09526956E+01  9.31976117E+00  4.51182367E-01  7.33785488E+00
  18   18   18     O    8   --   8.93903699E+01  9.28979117E+00 -6.27526431E-03  7.30163208E+00
  19   19   19     S    16  --   7.04725515E+01  1.34908552E+01 -1.57648639E-01  3.56116003E+00
  20   20   20     S    16  --   6.77169186E+01  1.32847852E+01 -1.94153260E-02  3.53505254E+00
  21   21   21     Mn   25  --   7.43721769E+01  2.80496757E+01  4.93721308E-01  1.34550948E+01
  22   22   22     Mn   25  --   7.05032542E+01  2.31904262E+01  2.36454549E-01  1.34376039E+01
  23   23   23     Mn   25  --   7.08968891E+01  2.62500344E+01 -4.53507698E-01  1.34339536E+01
  24   24   24     Mn   25  --   8.55170003E+01  2.27011509E+01 -1.05138463E-01  1.34783023E+01
  25   25   25     Mn   25  --   6.83427888E+01  2.27806690E+01 -6.19107688E-03  1.34590902E+01
  26   26   26     Mn   25  --   7.20048163E+01  2.32035344E+01  4.02136710E-01  1.34629956E+01
  27   27   27     Sn   50  --   6.81345982E+01  4.58797112E+01 -8.28980085E-03  1.14830533E+01
  28   28   28     Sn   50  --   6.79697192E+01  4.61901538E+01  3.03141474E-01  1.14839489E+01
  29   29   29     Sn   50  --   6.90876613E+01  4.57734968E+01 -6.27104768E-02  1.15013807E+01
  30   30   30     Sn   50  --   6.74854931E+01  4.57816645E+01  4.95742426E-02  1.14866334E+01
------------------------------------------------------------------------------------------------
  Sum                            2.50514223E+03  5.24871324E+02 -4.48759085E-13  2.66000004E+02
```

critic2 took 5.0 s, reading the grids included, with 16 threads (AMD EPYC).

The basins hold 266.000 of the cell's 266 valence electrons, and fill 371.22 of its 371.22 Å³. An atom's charge is the valence count that the calculation gives it, less the electrons N in its basin. Its radius is that of a sphere of the basin's volume.

The moments are sums of VASP's spin density in soft-edged spheres round the atoms, as large as can be without overlapping (radii Mn 0.90 Å). They miss the spin between the spheres, so they can lie below VASP's projected moments.

| Site | Atoms | Fractional position | Valence | N | Charge (e) | Volume (Å³) | Radius (Å) | Moment in a sphere (μB) |
| --- | --- | --- | --- | --- | --- | --- | --- | --- |
| Mn1 | 1 | 0.822 0.499 0.673 | 15 | 13.455 | +1.545 | 11.02 | 1.38 | +4.07 |
| Mn2 | 1 | 0.586 0.174 0.049 | 15 | 13.438 | +1.562 | 10.45 | 1.36 | +4.08 |
| Mn3 | 1 | 0.702 0.813 0.980 | 15 | 13.434 | +1.566 | 10.51 | 1.36 | -4.08 |
| Mn4 | 1 | 0.493 0.466 0.343 | 15 | 13.478 | +1.522 | 12.67 | 1.45 | -4.03 |
| Mn5 | 1 | 0.065 0.183 0.463 | 15 | 13.459 | +1.541 | 10.13 | 1.34 | +4.07 |
| Mn6 | 1 | 0.169 0.807 0.578 | 15 | 13.463 | +1.537 | 10.67 | 1.37 | -4.07 |
| Sn1 | 1 | 0.160 0.863 0.188 | 14 | 11.483 | +2.517 | 10.10 | 1.34 | 0.00 |
| Sn2 | 1 | 0.672 0.853 0.373 | 14 | 11.484 | +2.516 | 10.07 | 1.34 | 0.00 |
| Sn3 | 1 | 0.572 0.162 0.664 | 14 | 11.501 | +2.499 | 10.24 | 1.35 | 0.00 |
| Sn4 | 1 | 0.081 0.135 0.843 | 14 | 11.487 | +2.513 | 10.00 | 1.34 | 0.00 |
| S1 | 1 | 0.294 0.589 0.888 | 6 | 3.561 | +2.439 | 10.44 | 1.36 | -0.01 |
| S2 | 1 | 0.017 0.403 0.137 | 6 | 3.535 | +2.465 | 10.03 | 1.34 | 0.00 |
| O1 | 1 | 0.692 0.333 0.516 | 6 | 7.376 | -1.376 | 14.19 | 1.50 | +0.01 |
| O2 | 1 | 0.945 0.020 0.672 | 6 | 7.347 | -1.347 | 12.91 | 1.46 | 0.00 |
| O3 | 1 | 0.462 0.978 0.180 | 6 | 7.324 | -1.324 | 12.92 | 1.46 | 0.00 |
| O4 | 1 | 0.871 0.694 0.534 | 6 | 7.344 | -1.344 | 15.64 | 1.55 | 0.00 |
| O5 | 1 | 0.194 0.296 0.675 | 6 | 7.346 | -1.346 | 14.24 | 1.50 | +0.03 |
| O6 | 1 | 0.381 0.715 0.366 | 6 | 7.358 | -1.358 | 13.36 | 1.47 | -0.04 |
| O7 | 1 | 0.943 0.994 0.009 | 6 | 7.342 | -1.342 | 12.17 | 1.43 | 0.00 |
| O8 | 1 | 0.460 0.028 0.856 | 6 | 7.331 | -1.331 | 13.13 | 1.46 | +0.01 |
| O9 | 1 | 0.952 0.995 0.353 | 6 | 7.353 | -1.353 | 13.32 | 1.47 | +0.01 |
| O10 | 1 | 0.437 0.014 0.514 | 6 | 7.344 | -1.344 | 14.05 | 1.50 | +0.01 |
| O11 | 1 | 0.171 0.363 0.290 | 6 | 7.354 | -1.354 | 14.52 | 1.51 | -0.01 |
| O12 | 1 | 0.431 0.654 0.748 | 6 | 7.354 | -1.354 | 14.54 | 1.51 | 0.00 |
| O13 | 1 | 0.762 0.347 0.175 | 6 | 7.357 | -1.357 | 14.10 | 1.50 | 0.00 |
| O14 | 1 | 0.009 0.660 0.854 | 6 | 7.358 | -1.358 | 13.82 | 1.49 | 0.00 |
| O15 | 1 | 0.726 0.292 0.834 | 6 | 7.342 | -1.342 | 13.21 | 1.47 | +0.03 |
| O16 | 1 | 0.170 0.263 0.039 | 6 | 7.351 | -1.351 | 12.05 | 1.42 | +0.01 |
| O17 | 1 | 0.372 0.697 0.018 | 6 | 7.338 | -1.338 | 13.48 | 1.48 | -0.01 |
| O18 | 1 | 0.881 0.729 0.197 | 6 | 7.302 | -1.302 | 13.25 | 1.47 | -0.02 |

For an error bar the charges were found again in r²SCAN+U with lighter settings: 500 eV, a 2×2×1 mesh, a grid of 80×120×128 points and no rVV10.

```
* Integrated atomic properties
# Integrable properties 1 to 4
# Id   cp   ncp   Name  Z   mult     Volume            Pop             Lap          electrons
  1    1    1      O    8   --   9.57011051E+01  9.41581846E+00  1.61455999E-01  7.37727560E+00
  2    2    2      O    8   --   8.69587584E+01  9.34388192E+00 -5.83404603E-02  7.34940911E+00
  3    3    3      O    8   --   8.71319536E+01  9.36911715E+00 -1.43533447E-01  7.32644846E+00
  4    4    4      O    8   --   1.05413984E+02  9.31279210E+00 -1.34683605E-01  7.34401052E+00
  5    5    5      O    8   --   9.62932746E+01  9.29532685E+00 -4.86570745E-01  7.34981643E+00
  6    6    6      O    8   --   9.01850347E+01  9.34486117E+00  1.76580631E-01  7.36024560E+00
  7    7    7      O    8   --   8.20967169E+01  9.31827917E+00 -6.99506137E-02  7.34588499E+00
  8    8    8      O    8   --   8.84854404E+01  9.30131114E+00 -1.42143908E-01  7.33357360E+00
  9    9    9      O    8   --   8.98239173E+01  9.35045679E+00  2.87217619E-01  7.35665396E+00
  10   10   10     O    8   --   9.48760369E+01  9.37180542E+00 -1.54452881E-02  7.34870971E+00
  11   11   11     O    8   --   9.81585868E+01  9.32700024E+00  2.15180332E-02  7.35292819E+00
  12   12   12     O    8   --   9.82570687E+01  9.31434889E+00 -1.49103523E-02  7.35310431E+00
  13   13   13     O    8   --   9.54623530E+01  9.33961823E+00 -1.77851257E-01  7.35762544E+00
  14   14   14     O    8   --   9.34062032E+01  9.36372074E+00  4.91429945E-01  7.35704481E+00
  15   15   15     O    8   --   8.90636763E+01  9.42235911E+00 -1.74175318E-01  7.34342180E+00
  16   16   16     O    8   --   8.12354555E+01  9.32885822E+00  3.16270349E-01  7.34876214E+00
  17   17   17     O    8   --   9.09675680E+01  9.29820802E+00  3.16120150E-01  7.33629940E+00
  18   18   18     O    8   --   8.93113312E+01  9.26391234E+00 -7.87554897E-02  7.30134918E+00
  19   19   19     S    16  --   7.02237998E+01  1.31088484E+01  9.37543602E-02  3.56659925E+00
  20   20   20     S    16  --   6.74753909E+01  1.30291145E+01 -1.70050772E-01  3.54131321E+00
  21   21   21     Mn   25  --   7.40580178E+01  2.58693562E+01  1.63578653E-01  1.34508187E+01
  22   22   22     Mn   25  --   7.04480595E+01  2.41026571E+01 -2.96437451E-01  1.34330118E+01
  23   23   23     Mn   25  --   7.09220447E+01  2.23112235E+01  1.19442495E-01  1.34297862E+01
  24   24   24     Mn   25  --   8.53146721E+01  2.33488564E+01  3.08711020E-01  1.34751953E+01
  25   25   25     Mn   25  --   6.81497442E+01  2.37428996E+01  3.05127280E-02  1.34539447E+01
  26   26   26     Mn   25  --   7.19390148E+01  2.30896151E+01 -7.36025241E-03  1.34593672E+01
  27   27   27     Sn   50  --   6.83957376E+01  4.60448171E+01  1.97554328E-01  1.14811592E+01
  28   28   28     Sn   50  --   6.82636944E+01  4.58841233E+01 -7.57346761E-01  1.14822356E+01
  29   29   29     Sn   50  --   6.94110335E+01  4.62960621E+01  7.51942962E-02  1.14995309E+01
  30   30   30     Sn   50  --   6.77125537E+01  4.60287283E+01 -3.17848861E-02  1.14844703E+01
------------------------------------------------------------------------------------------------
  Sum                            2.50514223E+03  5.20937978E+02 -1.15908047E-11  2.65999996E+02
```

critic2 took 3.6 s, reading the grids included, with 16 threads (AMD EPYC).

Then they were found with those settings in the hybrid HSE06, with no U.

```
       N       E                     dE             d eps       ncg     rms          rms(c)
DAV:   1    -0.288548147889E+03   -0.28855E+03   -0.35604E+00  4280   0.235E+01    0.126E+00
DAV:   2    -0.288612888731E+03   -0.64741E-01   -0.49719E-01  4712   0.786E+00    0.793E-01
DAV:   3    -0.288618950360E+03   -0.60616E-02   -0.86668E-02  4596   0.302E+00    0.667E-01
DAV:   4    -0.288620128894E+03   -0.11785E-02   -0.31457E-02  3432   0.221E+00    0.451E-01
DAV:   5    -0.288621519955E+03   -0.13911E-02   -0.16877E-02  3648   0.134E+00    0.339E-01
DAV:   6    -0.288622127642E+03   -0.60769E-03   -0.58108E-03  2720   0.104E+00    0.244E-01
DAV:   7    -0.288622251296E+03   -0.12365E-03   -0.16833E-03  1792   0.667E-01    0.184E-01
DAV:   8    -0.288622314964E+03   -0.63667E-04   -0.10087E-03  1652   0.503E-01    0.141E-01
DAV:   9    -0.288622357881E+03   -0.42917E-04   -0.66300E-04  1604   0.522E-01    0.106E-01
DAV:  10    -0.288622395437E+03   -0.37556E-04   -0.50392E-04  1568   0.400E-01    0.811E-02
DAV:  11    -0.288622435118E+03   -0.39681E-04   -0.44595E-04  1568   0.442E-01    0.614E-02
DAV:  12    -0.288622474562E+03   -0.39444E-04   -0.40225E-04  1544   0.362E-01    0.478E-02
DAV:  13    -0.288622514196E+03   -0.39634E-04   -0.37499E-04  1544   0.395E-01    0.371E-02
DAV:  14    -0.288622551528E+03   -0.37332E-04   -0.34220E-04  1508   0.336E-01
   1 F= -.28862255E+03 E0= -.28862255E+03  d E =-.117532E-59  mag=    -0.0000
```

```
* Integrated atomic properties
# Integrable properties 1 to 4
# Id   cp   ncp   Name  Z   mult     Volume            Pop             Lap          electrons
  1    1    1      O    8   --   9.57108262E+01  9.42067622E+00  1.41904595E-01  7.38257268E+00
  2    2    2      O    8   --   8.70471750E+01  9.34961340E+00 -5.36437031E-02  7.35487313E+00
  3    3    3      O    8   --   8.72426952E+01  9.37586341E+00 -1.29406575E-01  7.33305960E+00
  4    4    4      O    8   --   1.05527323E+02  9.31935729E+00 -1.31177248E-01  7.35089850E+00
  5    5    5      O    8   --   9.65422690E+01  9.30355224E+00 -4.84255437E-01  7.35803881E+00
  6    6    6      O    8   --   9.02656255E+01  9.35120280E+00  1.58915901E-01  7.36662456E+00
  7    7    7      O    8   --   8.21574232E+01  9.32369548E+00 -6.58717060E-02  7.35121114E+00
  8    8    8      O    8   --   8.85897284E+01  9.30753860E+00 -1.42212655E-01  7.33967310E+00
  9    9    9      O    8   --   8.99394025E+01  9.35646793E+00  2.77711663E-01  7.36245071E+00
  10   10   10     O    8   --   9.49964719E+01  9.37861085E+00 -2.23231465E-02  7.35539656E+00
  11   11   11     O    8   --   9.84263001E+01  9.33536491E+00  3.47029481E-02  7.36168930E+00
  12   12   12     O    8   --   9.85659938E+01  9.32397672E+00 -1.54989219E-02  7.36292842E+00
  13   13   13     O    8   --   9.57461665E+01  9.34883760E+00 -2.34108355E-01  7.36725625E+00
  14   14   14     O    8   --   9.37031754E+01  9.37477792E+00  4.48666473E-01  7.36827164E+00
  15   15   15     O    8   --   8.92812388E+01  9.43139102E+00 -1.60763841E-01  7.35247153E+00
  16   16   16     O    8   --   8.14847329E+01  9.33924713E+00  2.96030670E-01  7.35911166E+00
  17   17   17     O    8   --   9.13006925E+01  9.30958619E+00  3.42468616E-01  7.34765649E+00
  18   18   18     O    8   --   8.95406841E+01  9.27399068E+00 -8.04699223E-02  7.31134806E+00
  19   19   19     S    16  --   6.95458285E+01  1.30821462E+01  1.05393918E-01  3.54029991E+00
  20   20   20     S    16  --   6.67281632E+01  1.30009243E+01 -1.40533244E-01  3.51351999E+00
  21   21   21     Mn   25  --   7.39982052E+01  2.58647549E+01  1.71629977E-01  1.34458994E+01
  22   22   22     Mn   25  --   7.03908941E+01  2.40980077E+01 -2.70817791E-01  1.34281922E+01
  23   23   23     Mn   25  --   7.08625407E+01  2.23068870E+01  1.17203481E-01  1.34252324E+01
  24   24   24     Mn   25  --   8.50916772E+01  2.33410778E+01  2.96855624E-01  1.34673549E+01
  25   25   25     Mn   25  --   6.81358963E+01  2.37395497E+01  2.02629531E-02  1.34503069E+01
  26   26   26     Mn   25  --   7.18744136E+01  2.30843656E+01 -8.90206248E-03  1.34538216E+01
  27   27   27     Sn   50  --   6.80629460E+01  4.60303462E+01  1.95703095E-01  1.14666524E+01
  28   28   28     Sn   50  --   6.79623685E+01  4.58709787E+01 -7.12004487E-01  1.14688982E+01
  29   29   29     Sn   50  --   6.90535391E+01  4.62807111E+01  7.22677942E-02  1.14839238E+01
  30   30   30     Sn   50  --   6.73678310E+01  4.60146825E+01 -2.77286132E-02  1.14703618E+01
------------------------------------------------------------------------------------------------
  Sum                            2.50514223E+03  5.20938182E+02 -1.87989797E-11  2.65999996E+02
```

The error bar is the root of the sum of the squares of the two changes in each element's mean. It covers the settings and the choice between these two functionals, and not the choice of how to divide space.

| Element | First run (e) | Lighter settings (e) | HSE06 (e) | ± |
| --- | --- | --- | --- | --- |
| Mn | +1.545 | +1.550 | +1.555 | 0.007 |
| Sn | +2.511 | +2.513 | +2.528 | 0.015 |
| S | +2.452 | +2.446 | +2.473 | 0.028 |
| O | -1.346 | -1.347 | -1.355 | 0.008 |

Hirshfeld's rule divides space otherwise. It shares the density at each point among the atoms in proportion to their free, neutral densities, and usually gives smaller charges. Here it was applied to the smooth valence density of the first run.

```
* Integrated atomic properties
# Integrable properties 1 to 4
# Id   cp   ncp   Name  Z   mult     Volume            Pop             Lap          electrons
  1    1    1      O    8   --   5.30051497E+01  8.32575292E+00 -2.58523297E+00  6.33194136E+00
  2    2    2      O    8   --   5.16164778E+01  8.34480470E+00 -2.62395778E+00  6.31593382E+00
  3    3    3      O    8   --   5.23999302E+01  8.32611074E+00 -2.55632848E+00  6.32678667E+00
  4    4    4      O    8   --   5.85105937E+01  8.37111733E+00 -2.38351116E+00  6.37024158E+00
  5    5    5      O    8   --   5.59115974E+01  8.31728485E+00 -2.56202139E+00  6.33541887E+00
  6    6    6      O    8   --   5.17702951E+01  8.34042923E+00 -2.64352539E+00  6.31292030E+00
  7    7    7      O    8   --   4.96078989E+01  8.31742124E+00 -2.63061090E+00  6.31304308E+00
  8    8    8      O    8   --   5.25554397E+01  8.29864671E+00 -2.59557513E+00  6.31560920E+00
  9    9    9      O    8   --   5.26565226E+01  8.34238841E+00 -2.59508025E+00  6.32711541E+00
  10   10   10     O    8   --   5.40737975E+01  8.33895883E+00 -2.60973062E+00  6.32333876E+00
  11   11   11     O    8   --   5.68624871E+01  8.18728004E+00 -2.61151074E+00  6.20756015E+00
  12   12   12     O    8   --   5.79201257E+01  8.23018123E+00 -2.58662131E+00  6.20831273E+00
  13   13   13     O    8   --   5.66244049E+01  8.21175696E+00 -2.61208981E+00  6.21269754E+00
  14   14   14     O    8   --   5.65985908E+01  8.27062632E+00 -2.58624164E+00  6.21399689E+00
  15   15   15     O    8   --   5.43797833E+01  8.36478391E+00 -2.53949742E+00  6.34447157E+00
  16   16   16     O    8   --   5.15429603E+01  8.24538052E+00 -2.66268587E+00  6.21772052E+00
  17   17   17     O    8   --   5.51377430E+01  8.21651005E+00 -2.64392684E+00  6.22808353E+00
  18   18   18     O    8   --   5.55928146E+01  8.35411233E+00 -2.40016234E+00  6.36226968E+00
  19   19   19     S    16  --   1.07450900E+02  1.55219130E+01  3.69986707E+00  5.61557893E+00
  20   20   20     S    16  --   1.05749455E+02  1.53179893E+01  3.78433558E+00  5.59162793E+00
  21   21   21     Mn   25  --   1.37481830E+02  2.92548003E+01  3.28438561E+00  1.46517349E+01
  22   22   22     Mn   25  --   1.24089383E+02  2.44177812E+01  3.42734274E+00  1.46541901E+01
  23   23   23     Mn   25  --   1.27169896E+02  2.74789542E+01  3.44202514E+00  1.46525022E+01
  24   24   24     Mn   25  --   1.48834534E+02  2.38237741E+01  3.01895914E+00  1.45924225E+01
  25   25   25     Mn   25  --   1.21906024E+02  2.40108134E+01  3.32366162E+00  1.46783806E+01
  26   26   26     Mn   25  --   1.28511054E+02  2.44027681E+01  3.27773637E+00  1.46519607E+01
  27   27   27     Sn   50  --   1.30742764E+02  4.77811592E+01  4.84398514E+00  1.34027494E+01
  28   28   28     Sn   50  --   1.34632225E+02  4.81069013E+01  4.80484988E+00  1.34194031E+01
  29   29   29     Sn   50  --   1.33685406E+02  4.76604360E+01  4.71271569E+00  1.34072070E+01
  30   30   30     Sn   50  --   1.28122143E+02  4.76904876E+01  4.80844606E+00  1.34147848E+01
------------------------------------------------------------------------------------------------
  Sum                            2.50514223E+03  5.24871324E+02 -3.05702130E-10  2.66000004E+02
```

critic2 took 11.3 s, reading the grids included, with 16 threads (AMD EPYC).

| Element | Valence | Mean N | Hirshfeld charge (e) | Bader charge (e) |
| --- | --- | --- | --- | --- |
| Mn | 15 | 14.647 | +0.353 | +1.545 |
| Sn | 14 | 13.411 | +0.589 | +2.511 |
| S | 6 | 5.604 | +0.396 | +2.452 |
| O | 6 | 6.293 | -0.293 | -1.346 |

The nominal charges are oxidation states that were assumed with the composition, and not calculated, so they need not be this structure's. Against them the mean Bader charges are Mn +1.55 for +4 (39%), Sn +2.51 for +4 (63%), S +2.45 for -2 (the opposite sign) and O -1.35 for -2 (67%).

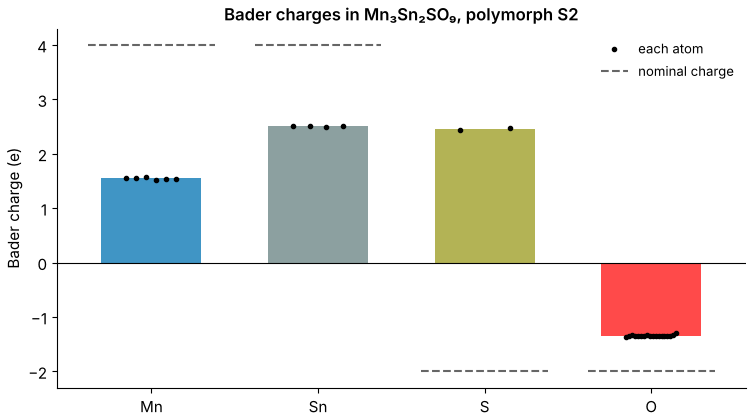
The Bader charge of each atom (dots) and each element's mean (bars), with the assumed nominal charges (dashed).

Neighbours are pairs with no third atom in the sphere that they span, and within 1.2 times either atom's nearest distance, with each distance scaled by the two covalent radii. A contact with under a fifth of the density of the densest one between the same elements is left out, as is one whose line dips twice. Along each pair's straight line the density of all electrons was interpolated, and its least value found. That lies close to the bond critical point of an unbent bond. It is low where closed shells touch, and higher where electrons are shared. Its place divides the distance into two radii.

| Pair | Distance (Å) | In the cell | Least density (e/Å³) | First radius (Å) | Second radius (Å) |
| --- | --- | --- | --- | --- | --- |
| S1–O14 | 1.532 | 1 | 1.825 | 0.61 | 0.92 |
| S1–O12 | 1.543 | 1 | 1.805 | 0.62 | 0.93 |
| S2–O13 | 1.552 | 1 | 1.754 | 0.62 | 0.93 |
| S2–O11 | 1.555 | 1 | 1.753 | 0.62 | 0.93 |
| S2–O16 | 1.558 | 1 | 1.723 | 0.62 | 0.93 |
| S1–O17 | 1.591 | 1 | 1.625 | 0.65 | 0.94 |
| Sn2–O4 | 2.002 | 1 | 0.776 | 1.02 | 0.98 |
| Sn1–O18 | 2.020 | 1 | 0.759 | 1.03 | 0.99 |
| Sn1–O3 | 2.022 | 1 | 0.749 | 1.03 | 0.99 |
| Sn4–O7 | 2.026 | 1 | 0.733 | 1.03 | 0.99 |
| Sn4–O8 | 2.030 | 1 | 0.735 | 1.04 | 0.99 |
| Sn4–O2 | 2.035 | 1 | 0.725 | 1.04 | 1.00 |
| Sn1–O9 | 2.040 | 1 | 0.716 | 1.04 | 1.00 |
| Sn3–O1 | 2.043 | 1 | 0.708 | 1.04 | 1.00 |
| Sn4–O15 | 2.048 | 1 | 0.716 | 1.04 | 1.00 |
| Sn1–O7 | 2.050 | 1 | 0.690 | 1.05 | 1.00 |
| Sn3–O10 | 2.058 | 1 | 0.684 | 1.05 | 1.01 |
| Sn2–O9 | 2.074 | 1 | 0.658 | 1.06 | 1.02 |
| Sn2–O10 | 2.076 | 1 | 0.653 | 1.06 | 1.02 |
| Sn3–O2 | 2.081 | 1 | 0.651 | 1.06 | 1.02 |
| Sn3–O5 | 2.086 | 1 | 0.646 | 1.06 | 1.02 |
| Sn4–O5 | 2.086 | 1 | 0.657 | 1.06 | 1.02 |
| Sn2–O18 | 2.087 | 1 | 0.650 | 1.06 | 1.02 |
| Sn3–O8 | 2.100 | 1 | 0.629 | 1.07 | 1.03 |
| Sn2–O6 | 2.102 | 1 | 0.621 | 1.07 | 1.03 |
| Sn2–O3 | 2.111 | 1 | 0.613 | 1.08 | 1.03 |
| Sn1–O6 | 2.114 | 1 | 0.607 | 1.08 | 1.04 |
| Sn3–O15 | 2.146 | 1 | 0.575 | 1.09 | 1.05 |
| Sn4–O16 | 2.169 | 1 | 0.492 | 1.11 | 1.06 |
| Sn1–O17 | 2.214 | 1 | 0.448 | 1.13 | 1.08 |
| Mn4–O1 | 1.985 | 1 | 0.606 | 0.97 | 1.01 |
| Mn1–O4 | 1.994 | 1 | 0.584 | 1.00 | 1.00 |
| Mn4–O6 | 2.005 | 1 | 0.573 | 0.98 | 1.02 |
| Mn6–O4 | 2.041 | 1 | 0.539 | 1.00 | 1.04 |
| Mn5–O9 | 2.054 | 1 | 0.502 | 1.01 | 1.05 |
| Mn6–O2 | 2.096 | 1 | 0.451 | 1.03 | 1.07 |
| Mn2–O3 | 2.126 | 1 | 0.424 | 1.04 | 1.08 |
| Mn4–O11 | 2.128 | 1 | 0.409 | 1.04 | 1.09 |
| Mn3–O18 | 2.138 | 1 | 0.432 | 1.05 | 1.09 |
| Mn5–O1 | 2.169 | 1 | 0.398 | 1.06 | 1.11 |
| Mn4–O13 | 2.176 | 1 | 0.364 | 1.07 | 1.11 |
| Mn3–O8 | 2.178 | 1 | 0.373 | 1.07 | 1.11 |
| Mn3–O7 | 2.179 | 1 | 0.382 | 1.07 | 1.11 |
| Mn3–O14 | 2.180 | 1 | 0.355 | 1.07 | 1.11 |
| Mn2–O16 | 2.183 | 1 | 0.357 | 1.07 | 1.11 |
| Mn3–O17 | 2.183 | 1 | 0.365 | 1.07 | 1.11 |
| Mn2–O7 | 2.184 | 1 | 0.382 | 1.07 | 1.11 |
| Mn6–O12 | 2.188 | 1 | 0.360 | 1.07 | 1.12 |
| Mn5–O10 | 2.193 | 1 | 0.372 | 1.07 | 1.12 |
| Mn5–O11 | 2.197 | 1 | 0.352 | 1.08 | 1.12 |
| Mn1–O1 | 2.202 | 1 | 0.368 | 1.08 | 1.12 |
| Mn2–O13 | 2.203 | 1 | 0.341 | 1.08 | 1.12 |
| Mn2–O15 | 2.258 | 1 | 0.327 | 1.11 | 1.15 |
| Mn6–O6 | 2.258 | 1 | 0.320 | 1.11 | 1.15 |
| Mn1–O15 | 2.276 | 1 | 0.310 | 1.12 | 1.16 |
| Mn5–O5 | 2.294 | 1 | 0.306 | 1.12 | 1.17 |
| Mn1–O5 | 2.300 | 1 | 0.283 | 1.13 | 1.17 |
| Mn2–O8 | 2.303 | 1 | 0.299 | 1.13 | 1.17 |
| Mn1–O12 | 2.317 | 1 | 0.264 | 1.14 | 1.18 |
| Mn5–O2 | 2.357 | 1 | 0.268 | 1.15 | 1.20 |
| Mn3–O3 | 2.466 | 1 | 0.213 | 1.18 | 1.28 |
| Mn6–O10 | 2.469 | 1 | 0.206 | 1.19 | 1.28 |
| Mn2–Mn3 | 2.973 | 1 | 0.116 | 1.49 | 1.49 |
| Mn5–Mn6 | 3.096 | 1 | 0.100 | 1.55 | 1.55 |

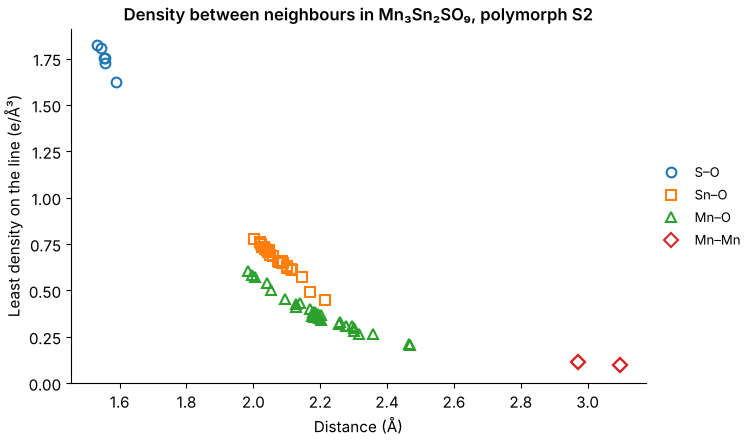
The least electron density on the straight line between each pair of neighbours, against their distance.

This is the density in e/Å³ along the densest contact of each pair of elements, against the share of the way from the first atom to the second.

| Share | S–O, 1.53 Å | Sn–O, 2.00 Å | Mn–O, 1.98 Å | Mn–Mn, 2.97 Å |
| --- | --- | --- | --- | --- |
| 0.15 | 44.5 | 34.3 | 22.3 | 10.7 |
| 0.20 | 15.6 | 22.4 | 14.5 | 3.83 |
| 0.25 | 5.59 | 12.6 | 7.78 | 1.32 |
| 0.30 | 2.66 | 6.09 | 3.82 | 0.507 |
| 0.35 | 1.94 | 2.89 | 1.89 | 0.244 |
| 0.40 | 1.82 | 1.5 | 1.02 | 0.156 |
| 0.45 | 1.87 | 0.948 | 0.68 | 0.125 |
| 0.50 | 2 | 0.782 | 0.606 | 0.116 |
| 0.55 | 2.24 | 0.823 | 0.697 | 0.124 |
| 0.60 | 2.59 | 1.02 | 0.941 | 0.155 |
| 0.65 | 3.11 | 1.41 | 1.38 | 0.244 |
| 0.70 | 3.82 | 2.04 | 2.08 | 0.51 |
| 0.75 | 4.72 | 3.01 | 3.16 | 1.33 |
| 0.80 | 5.79 | 4.38 | 4.69 | 3.84 |
| 0.85 | 8.33 | 6.12 | 6.63 | 10.7 |

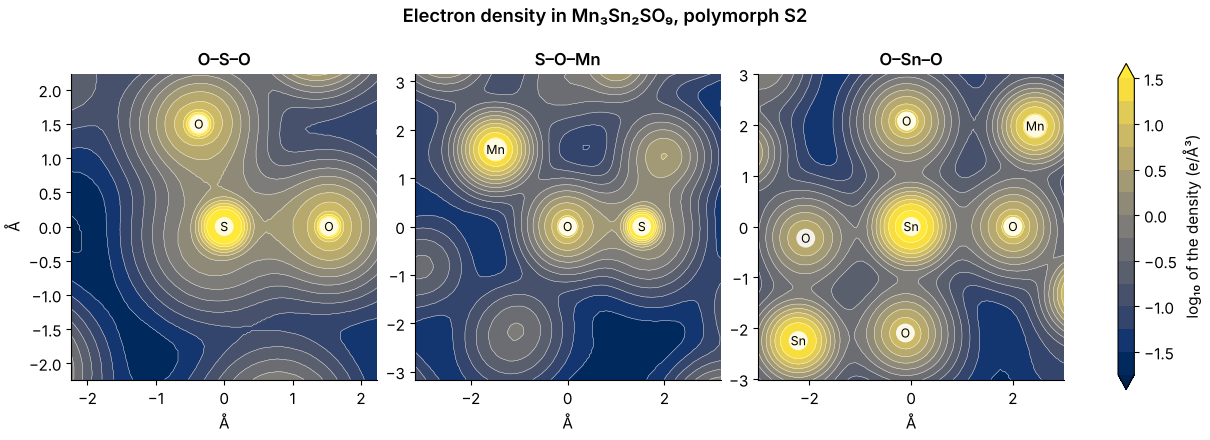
The density of all electrons in planes through O–S–O, S–O–Mn and O–Sn–O, with contours a quarter of a decade apart. Atoms within 0.35 Å of a plane are labelled.

The electron localisation function, ELF, is near 1 where electrons pair, 0.5 in a uniform gas, and near 0 between closed shells. It was found from the smooth valence orbitals, as the mean of the two spins', on a grid of 32×50×54 points, so it is only qualitative near a nucleus, and means nothing inside the cores. These are its values along the same lines.

| Share | S–O | Sn–O | Mn–O | Mn–Mn |
| --- | --- | --- | --- | --- |
| 0.25 | 0.43 | 0.04 | 0.70 | 0.39 |
| 0.30 | 0.60 | 0.10 | 0.60 | 0.17 |
| 0.35 | 0.73 | 0.18 | 0.38 | 0.09 |
| 0.40 | 0.79 | 0.24 | 0.18 | 0.07 |
| 0.45 | 0.82 | 0.26 | 0.12 | 0.07 |
| 0.50 | 0.82 | 0.30 | 0.20 | 0.07 |
| 0.55 | 0.82 | 0.43 | 0.42 | 0.07 |
| 0.60 | 0.81 | 0.63 | 0.66 | 0.07 |
| 0.65 | 0.79 | 0.77 | 0.81 | 0.09 |
| 0.70 | 0.73 | 0.81 | 0.85 | 0.16 |
| 0.75 | 0.64 | 0.79 | 0.83 | 0.42 |

| Pair | Mean ELF where the density is least |
| --- | --- |
| S–O | 0.80 |
| Sn–O | 0.29 |
| Mn–O | 0.14 |
| Mn–Mn | 0.07 |

Its maxima above 0.6 that lie over 0.45 Å from every nucleus mark bonding pairs, lone pairs, or the closed outer shell of an anion or a cation. One this close to a heavy atom can lie inside its core. In a void with almost no density the function is unreliable. Those over 0.5 Å beyond the nearest atom's covalent radius aren't listed. This is the highest beside each site.

| Nearest site | ELF | Fractional position | Distance (Å) | Next nearest | Its distance (Å) |
| --- | --- | --- | --- | --- | --- |
| S1 | 0.99 | 0.344 0.500 0.907 | 0.73 | O12 | 1.94 |
| S2 | 0.99 | 0.000 0.500 0.093 | 0.85 | O16 | 2.03 |
| O17 | 0.88 | 0.438 0.640 0.056 | 0.60 | S1 | 1.77 |
| O16 | 0.88 | 0.188 0.200 0.074 | 0.57 | S2 | 1.83 |
| O18 | 0.88 | 0.938 0.660 0.222 | 0.61 | S2 | 2.22 |
| O14 | 0.88 | 0.000 0.720 0.815 | 0.57 | S1 | 1.79 |
| O11 | 0.88 | 0.125 0.420 0.333 | 0.62 | S2 | 1.84 |
| O12 | 0.88 | 0.500 0.600 0.722 | 0.57 | Mn1 | 1.81 |
| O13 | 0.88 | 0.781 0.280 0.204 | 0.58 | S2 | 1.84 |
| O7 | 0.87 | 0.906 0.940 0.981 | 0.59 | Mn3 | 1.65 |
| O5 | 0.87 | 0.188 0.360 0.704 | 0.58 | Mn1 | 2.05 |
| O15 | 0.87 | 0.656 0.300 0.889 | 0.60 | Mn2 | 1.77 |
| O3 | 0.87 | 0.406 0.040 0.204 | 0.58 | Mn2 | 2.05 |
| O10 | 0.87 | 0.406 0.960 0.556 | 0.60 | Mn6 | 1.96 |
| O8 | 0.86 | 0.469 0.960 0.833 | 0.59 | Mn3 | 1.96 |
| O2 | 0.86 | 0.969 0.940 0.685 | 0.64 | Mn6 | 1.68 |
| O6 | 0.86 | 0.312 0.720 0.426 | 0.64 | Mn6 | 1.66 |
| O9 | 0.86 | 0.906 0.060 0.315 | 0.61 | Mn5 | 1.99 |
| O4 | 0.86 | 0.938 0.640 0.500 | 0.60 | Mn1 | 2.01 |
| O1 | 0.86 | 0.719 0.380 0.556 | 0.57 | Mn1 | 1.63 |
| Mn2 | 0.72 | 0.500 0.200 0.056 | 0.47 | O16 | 1.73 |
| Mn1 | 0.72 | 0.844 0.540 0.704 | 0.47 | O4 | 1.91 |
| Mn3 | 0.72 | 0.750 0.780 0.944 | 0.46 | O14 | 1.74 |
| Mn5 | 0.72 | 0.062 0.140 0.500 | 0.46 | O2 | 1.92 |
| Mn6 | 0.72 | 0.125 0.840 0.537 | 0.47 | O4 | 1.98 |
| Mn4 | 0.72 | 0.562 0.440 0.315 | 0.47 | O13 | 1.72 |

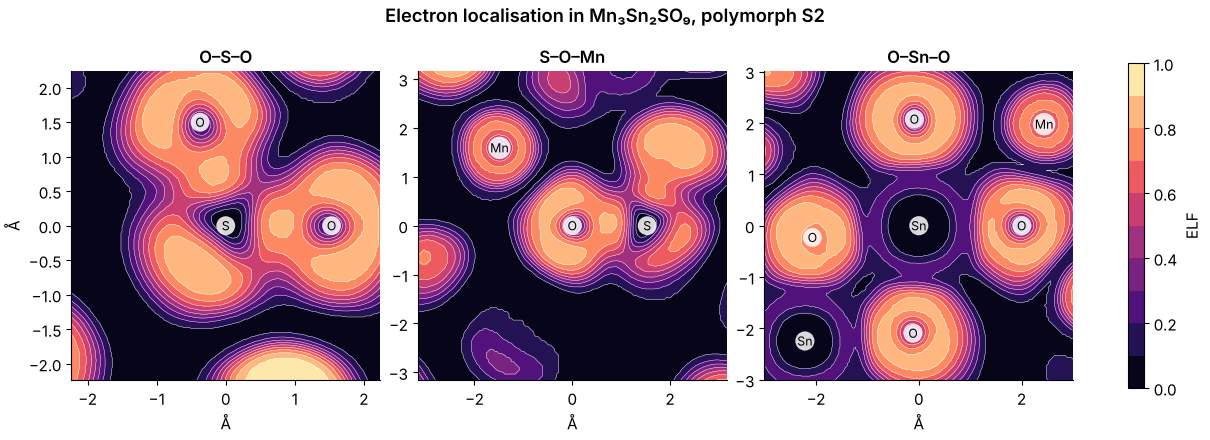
The electron localisation function of the valence electrons in planes through O–S–O, S–O–Mn and O–Sn–O. Atoms within 0.35 Å of a plane are labelled, and values inside their cores mean nothing. Any specks or ragged edges where the density is low are numerical noise.

VASP averages an electron's electrostatic energy in the smooth density over a small sphere round each nucleus. Between atoms of one element, a lower energy tends to bind the core electrons more tightly. It isn't a core level, which also feels exchange and correlation, and the true shape of the atom's own shells inside its sphere. So calculated core levels can split by more or less. These are VASP's values in eV, with the atoms in order of atomic number.

```
 average (electrostatic) potential at core
       1-118.2240       2-118.3199       3-118.2096       4-117.4038       5-118.2920
       6-118.6421       7-118.6348       8-118.5412       9-118.1590      10-118.2867
      11-119.9282      12-119.6003      13-119.9522      14-119.5723      15-118.1981
      16-119.8989      17-119.8215      18-117.7336      19-142.6378      20-142.8562
      21 -92.3176      22 -92.7152      23 -92.5308      24 -92.9223      25 -92.1987
      26 -92.2628      27 -80.4752      28 -80.0452      29 -80.3914      30 -80.5392
```

| Site | Energy at the core (eV) | Below the element's mean (eV) | Madelung potential of the Bader charges (V) | Of the nominal charges (V) |
| --- | --- | --- | --- | --- |
| Mn1 | -92.318 | -0.17 | -17.80 | -37.35 |
| Mn2 | -92.715 | +0.22 | -17.32 | -42.50 |
| Mn3 | -92.531 | +0.04 | -17.75 | -43.92 |
| Mn4 | -92.922 | +0.43 | -17.52 | -38.52 |
| Mn5 | -92.199 | -0.29 | -18.54 | -29.10 |
| Mn6 | -92.263 | -0.23 | -18.60 | -30.77 |
| Sn1 | -80.475 | +0.11 | -26.40 | -39.61 |
| Sn2 | -80.045 | -0.32 | -27.12 | -31.59 |
| Sn3 | -80.391 | +0.03 | -26.03 | -30.10 |
| Sn4 | -80.539 | +0.18 | -25.84 | -38.28 |
| S1 | -142.638 | -0.11 | -28.13 | -18.47 |
| S2 | -142.856 | +0.11 | -28.62 | -18.83 |
| O1 | -118.224 | -0.52 | +15.61 | +38.69 |
| O2 | -118.320 | -0.43 | +15.81 | +38.35 |
| O3 | -118.210 | -0.54 | +15.12 | +30.09 |
| O4 | -117.404 | -1.34 | +13.96 | +34.57 |
| O5 | -118.292 | -0.45 | +16.52 | +32.53 |
| O6 | -118.642 | -0.10 | +16.40 | +35.40 |
| O7 | -118.635 | -0.11 | +16.38 | +28.33 |
| O8 | -118.541 | -0.20 | +15.91 | +31.19 |
| O9 | -118.159 | -0.59 | +15.45 | +36.62 |
| O10 | -118.287 | -0.46 | +15.14 | +39.26 |
| O11 | -119.928 | +1.18 | +17.22 | +7.75 |
| O12 | -119.600 | +0.85 | +16.68 | +6.42 |
| O13 | -119.952 | +1.21 | +17.84 | +2.27 |
| O14 | -119.572 | +0.83 | +17.97 | -0.30 |
| O15 | -118.198 | -0.55 | +17.30 | +24.20 |
| O16 | -119.899 | +1.15 | +19.27 | +0.50 |
| O17 | -119.822 | +1.08 | +18.59 | +0.12 |
| O18 | -117.734 | -1.01 | +16.35 | +21.04 |

The Madelung potentials are Ewald sums over point charges at the other nuclei. A higher one binds electrons more tightly, but it leaves out the atom's own charge and the shapes of its neighbours, so it need not follow small shifts. Their energy, E = ½ Σ qV, is -16.17 eV per atom with the Bader charges and -36.44 with the nominal ones.

## Thermal expansion and heat capacity of polymorph S2

The phonons here are calculated in the learned interatomic potential that was used for the structure search.

A harmonic crystal doesn't expand. A real one does because its frequencies change with strain, so that straining it can lower the phonons' free energy at the cost of some elastic energy. Two routes are taken. The first expands to first order about the static structure, which gives every direction. The second finds the least of the free energy over several volumes, which also gives the bulk modulus against temperature, but it keeps the static shape of the cell at each volume. Neither includes the change of frequency that the phonons' own amplitudes bring.

### Polymorph S2

The structure (P1, 30 atoms) was taken from DFT and relaxed again in the learned potential, since phonons need a structure at rest in the forces that are used. Its volume went from 12.374 to 12.347 Å³ per atom, a change of −0.2%, and the furthest that an atom moved within the cell was 0.050 Å. The conventional cell is then a = 5.318, b = 8.157 and c = 8.752 Å, with α = 86.7°, β = 89.8° and γ = 77.8°.

The force constants come from moving each of the 30 atoms of the primitive cell by ±0.02 Å along three axes, in a supercell of 3360 atoms whose shortest repeat is 36.4 Å. On a mesh of 12×8×6 wave vectors, which avoids Γ, the frequencies reach 29.35 THz and average 11.06 THz. The lowest is 0.34 THz, so none is imaginary.

The mesh's modes are spread as follows, per atom of the crystal. Each mode is divided among the elements by their shares of its kinetic energy.

| Frequency (THz) | All | O | S | Mn | Sn |
| --- | --- | --- | --- | --- | --- |
| 0.00 to 0.98 | 0.0054 | 0.0013 | 0.0003 | 0.0016 | 0.0023 |
| 0.98 to 1.96 | 0.0396 | 0.0090 | 0.0018 | 0.0117 | 0.0171 |
| 1.96 to 2.94 | 0.1208 | 0.0268 | 0.0067 | 0.0442 | 0.0431 |
| 2.94 to 3.91 | 0.2347 | 0.0537 | 0.0134 | 0.1024 | 0.0651 |
| 3.91 to 4.89 | 0.2539 | 0.0692 | 0.0148 | 0.1137 | 0.0563 |
| 4.89 to 5.87 | 0.2130 | 0.0670 | 0.0117 | 0.0951 | 0.0391 |
| 5.87 to 6.85 | 0.1934 | 0.0821 | 0.0162 | 0.0668 | 0.0284 |
| 6.85 to 7.83 | 0.2295 | 0.1053 | 0.0150 | 0.0732 | 0.0360 |
| 7.83 to 8.81 | 0.1869 | 0.0923 | 0.0090 | 0.0468 | 0.0389 |
| 8.81 to 9.78 | 0.1481 | 0.0983 | 0.0037 | 0.0208 | 0.0253 |
| 9.78 to 10.76 | 0.0631 | 0.0543 | 0.0012 | 0.0034 | 0.0042 |
| 10.76 to 11.74 | 0.0779 | 0.0696 | 0.0007 | 0.0035 | 0.0041 |
| 11.74 to 12.72 | 0.0826 | 0.0747 | 0.0008 | 0.0030 | 0.0041 |
| 12.72 to 13.70 | 0.0939 | 0.0862 | 0.0010 | 0.0025 | 0.0043 |
| 13.70 to 14.68 | 0.0956 | 0.0874 | 0.0017 | 0.0017 | 0.0048 |
| 14.68 to 15.65 | 0.1749 | 0.1593 | 0.0087 | 0.0024 | 0.0045 |
| 15.65 to 16.63 | 0.1463 | 0.1350 | 0.0039 | 0.0015 | 0.0059 |
| 16.63 to 17.61 | 0.0763 | 0.0694 | 0.0018 | 0.0009 | 0.0042 |
| 17.61 to 18.59 | 0.1317 | 0.1114 | 0.0142 | 0.0012 | 0.0049 |
| 18.59 to 19.57 | 0.1147 | 0.1046 | 0.0047 | 0.0012 | 0.0042 |
| 19.57 to 20.55 | 0.0806 | 0.0766 | 0.0004 | 0.0015 | 0.0021 |
| 20.55 to 21.52 | 0.0370 | 0.0351 | 0.0006 | 0.0004 | 0.0010 |
| 24.46 to 25.44 | 0.0333 | 0.0214 | 0.0117 | 0.0001 | 0.0001 |
| 25.44 to 26.42 | 0.0294 | 0.0179 | 0.0114 | 0.0001 | 0.0001 |
| 26.42 to 27.39 | 0.0373 | 0.0230 | 0.0141 | 0.0001 | 0.0001 |
| 27.39 to 28.37 | 0.0333 | 0.0216 | 0.0116 | 0.0001 | 0.0000 |
| 28.37 to 29.35 | 0.0667 | 0.0476 | 0.0190 | 0.0001 | 0.0001 |

#### Heat capacity and entropy

With x = hν/kT, a mode adds k·x²eˣ/(eˣ − 1)² to the heat capacity, k[x/(eˣ − 1) − ln(1 − e⁻ˣ)] to the entropy, and hν/2 + kT ln(1 − e⁻ˣ) to the free energy. These are averaged over the mesh, and given per atom. The mean square frequency is 169.96 THz², which corresponds to a Debye temperature of (h/k)·√(5⟨ν²⟩/3) = 808 K.

| T (K) | Free energy (meV) | Energy (meV) | Entropy (k) | Cv (k) | Cv (J/(g K)) |
| --- | --- | --- | --- | --- | --- |
| 0 | 68.64 | 68.64 | 0.0000 | 0.0000 | 0.0000 |
| 30 | 68.62 | 68.71 | 0.0380 | 0.1103 | 0.0238 |
| 40 | 68.56 | 68.86 | 0.0844 | 0.2214 | 0.0477 |
| 50 | 68.47 | 69.10 | 0.1474 | 0.3498 | 0.0754 |
| 75 | 67.94 | 70.21 | 0.3518 | 0.6777 | 0.1461 |
| 100 | 66.93 | 72.00 | 0.5880 | 0.9716 | 0.2095 |
| 125 | 65.40 | 74.37 | 0.8328 | 1.2265 | 0.2645 |
| 150 | 63.34 | 77.26 | 1.0765 | 1.4480 | 0.3123 |
| 200 | 57.68 | 84.30 | 1.5446 | 1.8062 | 0.3895 |
| 250 | 50.08 | 92.69 | 1.9777 | 2.0718 | 0.4468 |
| 300 | 40.69 | 102.06 | 2.3736 | 2.2675 | 0.4890 |
| 350 | 29.68 | 112.15 | 2.7346 | 2.4125 | 0.5203 |
| 400 | 17.17 | 122.79 | 3.0642 | 2.5212 | 0.5437 |
| 450 | 3.31 | 133.84 | 3.3661 | 2.6040 | 0.5616 |
| 500 | −11.80 | 145.21 | 3.6440 | 2.6681 | 0.5754 |
| 600 | −45.39 | 168.62 | 4.1390 | 2.7584 | 0.5949 |
| 700 | −82.95 | 192.66 | 4.5690 | 2.8172 | 0.6076 |
| 800 | −123.98 | 217.12 | 4.9479 | 2.8572 | 0.6162 |
| 900 | −168.11 | 241.87 | 5.2862 | 2.8856 | 0.6223 |
| 1000 | −215.00 | 266.83 | 5.5913 | 2.9064 | 0.6268 |

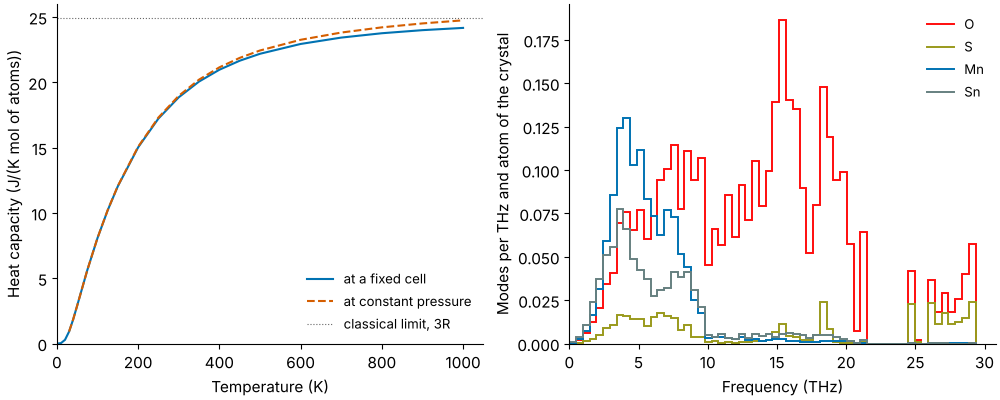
The lattice's heat capacity in S2 (left), and the density of the phonons from which it comes, divided among the elements by their shares of each mode's kinetic energy (right).

#### Stiffness

The cell was strained by ±0.6% in each of the six Voigt directions, with shears as engineering strains, and its atoms were relaxed each time. x, y and z are the Cartesian axes in which the conventional cell's unit vectors are a = (1.000, 0.000, 0.000), b = (0.212, 0.977, 0.000), c = (0.004, 0.058, 0.998). Stresses are in GPa, and positive in tension.

| Strain | xx | yy | zz | yz | xz | xy | Energy (meV/atom) | Largest shift (Å) |
| --- | --- | --- | --- | --- | --- | --- | --- | --- |
| +xx | 1.378 | 0.383 | 0.464 | 0.012 | −0.038 | −0.031 | 0.320 | 0.016 |
| −xx | −1.412 | −0.403 | −0.483 | −0.014 | 0.037 | 0.034 | 0.325 | 0.017 |
| +yy | 0.383 | 0.842 | 0.471 | 0.005 | −0.034 | −0.038 | 0.195 | 0.019 |
| −yy | −0.403 | −0.859 | −0.494 | −0.009 | 0.034 | 0.040 | 0.200 | 0.019 |
| +zz | 0.470 | 0.474 | 1.070 | 0.002 | 0.004 | −0.017 | 0.248 | 0.020 |
| −zz | −0.477 | −0.489 | −1.085 | −0.004 | 0.000 | 0.019 | 0.250 | 0.021 |
| +yz | 0.011 | 0.003 | 0.002 | 0.219 | −0.006 | −0.033 | 0.053 | 0.017 |
| −yz | −0.016 | −0.011 | −0.004 | −0.224 | 0.005 | 0.029 | 0.054 | 0.017 |
| +xz | −0.040 | −0.035 | 0.003 | −0.007 | 0.368 | −0.005 | 0.087 | 0.010 |
| −xz | 0.034 | 0.033 | −0.001 | 0.005 | −0.367 | 0.004 | 0.087 | 0.010 |
| +xy | −0.035 | −0.041 | −0.019 | −0.032 | −0.005 | 0.093 | 0.024 | 0.021 |
| −xy | 0.031 | 0.036 | 0.016 | 0.030 | 0.005 | −0.101 | 0.025 | 0.020 |

Each column of the stiffness is the difference between two such stresses over 0.012. So C₁₁ = (1.378 − (−1.412))/0.012 = 232.5 GPa. Making the matrix symmetric and giving it the relaxed structure's symmetry changes no entry by more than 0.1 GPa.

| C (GPa) | xx | yy | zz | yz | xz | xy |
| --- | --- | --- | --- | --- | --- | --- |
| xx | 232.5 | 65.5 | 78.9 | 2.2 | −6.2 | −5.4 |
| yy | 65.5 | 141.7 | 80.3 | 1.1 | −5.7 | −6.5 |
| zz | 78.9 | 80.3 | 179.6 | 0.5 | 0.4 | −2.9 |
| yz | 2.2 | 1.1 | 0.5 | 36.9 | −0.9 | −5.2 |
| xz | −6.2 | −5.7 | 0.4 | −0.9 | 61.2 | −0.8 |
| xy | −5.4 | −6.5 | −2.9 | −5.2 | −0.8 | 16.1 |

Its least eigenvalue is 14.6 GPa, so it resists every strain. Its inverse is the compliance S, and one over the sum of S's upper left nine entries is the static bulk modulus under even pressure, 105.3 GPa.

#### Grüneisen parameters

The force constants were calculated again in each of the twelve strained cells. A mode with eigenvector e and angular frequency ω then has γᵢ = −⟨e|∂D/∂εᵢ|e⟩/(2ω²) = −∂ln ω/∂εᵢ, where D is the dynamical matrix, and its volume parameter is the mean of γ along x, y and z. The optical modes at Γ are these. Modes within 0.005 THz share their mean. No separate long-range electric term is added to the phonons, so the splitting of longitudinal from transverse optical modes is missing at Γ and rough near it.

| Mode | THz | Mostly | γ xx | γ yy | γ zz | γ volume |
| --- | --- | --- | --- | --- | --- | --- |
| 4 | 2.17 | Mn 43% | 1.43 | 0.76 | −0.50 | 0.57 |
| 5 | 2.59 | O 38% | −1.92 | 0.85 | −2.05 | −1.04 |
| 6 | 2.83 | O 33% | −0.22 | 0.91 | −1.12 | −0.14 |
| 7 | 2.95 | Mn 49% | 0.62 | 0.72 | 0.31 | 0.55 |
| 8 | 3.19 | Sn 39% | 0.88 | 0.95 | −0.07 | 0.59 |
| 9 | 3.40 | Mn 43% | 1.04 | 1.34 | 0.77 | 1.05 |
| 10 | 3.65 | Mn 43% | −1.27 | −0.83 | −0.44 | −0.84 |
| 11 | 3.80 | Mn 47% | 0.42 | 0.66 | 1.26 | 0.78 |
| 12 | 3.94 | Mn 44% | 0.52 | 1.41 | 0.67 | 0.87 |
| 13 | 4.02 | Mn 53% | 2.28 | 1.28 | 0.74 | 1.43 |
| 14 | 4.09 | Mn 43% | 0.31 | 0.86 | 0.75 | 0.64 |
| 15 | 4.28 | Mn 49% | 0.54 | 0.56 | 0.30 | 0.46 |
| 16 | 4.37 | Mn 45% | 0.23 | 0.55 | 0.77 | 0.52 |
| 17 | 4.48 | Mn 45% | 1.15 | 1.11 | 0.92 | 1.06 |
| 18 | 4.61 | Mn 55% | 1.00 | 1.60 | 1.17 | 1.26 |
| 19 | 4.69 | O 39% | 0.81 | 1.28 | 0.82 | 0.97 |
| 20 | 4.93 | Mn 53% | 1.38 | 1.41 | 1.34 | 1.38 |
| 21 | 5.02 | Mn 48% | 0.39 | 0.67 | 1.12 | 0.73 |
| 22 | 5.11 | Mn 52% | 1.14 | 1.33 | 0.78 | 1.08 |
| 23 | 5.36 | Mn 42% | 1.45 | 1.62 | 1.50 | 1.52 |
| 24 | 5.66 | Mn 41% | 1.52 | 1.12 | 1.02 | 1.22 |
| 25 | 5.72 | O 46% | 1.58 | 1.34 | 1.56 | 1.50 |
| 26 | 5.79 | Mn 51% | 0.52 | 1.33 | 1.03 | 0.96 |
| 27 | 5.99 | O 39% | 0.41 | 0.91 | 1.44 | 0.92 |
| 28 | 6.23 | Mn 50% | 1.31 | 1.31 | 1.43 | 1.35 |
| 29 | 6.40 | O 40% | 1.01 | 0.68 | 1.31 | 1.00 |
| 30 | 6.44 | Mn 39% | 0.80 | 0.91 | 1.09 | 0.93 |
| 31 | 6.76 | Mn 38% | 2.07 | 1.70 | 1.05 | 1.60 |
| 32 | 6.77 | O 40% | 0.89 | 1.19 | 1.04 | 1.04 |
| 33 | 6.91 | O 46% | 1.17 | 0.98 | 1.14 | 1.10 |
| 34 | 6.98 | Mn 43% | 1.66 | 1.88 | 1.77 | 1.77 |
| 35 | 7.09 | O 58% | 0.60 | 1.13 | 1.22 | 0.98 |
| 36 | 7.12 | Mn 48% | 1.24 | 1.21 | 1.40 | 1.28 |
| 37 | 7.58 | Mn 38% | 1.14 | 1.37 | 1.18 | 1.23 |
| 38 | 7.59 | O 74% | −0.35 | 1.07 | 0.93 | 0.55 |
| 39 | 7.74 | Sn 45% | 1.24 | 0.84 | 0.74 | 0.94 |
| 40 | 7.88 | O 44% | 0.86 | 1.35 | 0.62 | 0.94 |
| 41 | 8.09 | O 49% | 0.72 | 0.91 | 0.95 | 0.86 |
| 42 | 8.31 | O 56% | 1.87 | 1.31 | 1.07 | 1.42 |
| 43 | 8.59 | O 51% | 1.25 | 1.29 | 1.54 | 1.36 |
| 44 | 8.68 | O 76% | 1.72 | 1.52 | 1.09 | 1.45 |
| 45 | 8.91 | O 45% | 0.83 | 0.80 | 0.64 | 0.76 |
| 46 | 9.11 | O 70% | 0.85 | 0.91 | 0.87 | 0.88 |
| 47 | 9.44 | O 77% | 0.98 | 0.99 | 1.12 | 1.03 |
| 48 | 9.60 | O 76% | 0.41 | 0.57 | 0.85 | 0.61 |
| 49 | 9.64 | O 58% | 1.46 | 1.05 | 0.92 | 1.14 |
| 50 | 10.41 | O 88% | 1.15 | 0.95 | 0.55 | 0.88 |
| 51 | 10.74 | O 86% | 0.12 | 0.84 | 0.72 | 0.56 |
| 52 | 11.20 | O 89% | 1.28 | 1.55 | 1.70 | 1.51 |
| 53 | 11.76 | O 92% | 1.32 | 1.11 | 1.18 | 1.20 |
| 54 | 11.98 | O 83% | 1.00 | 0.95 | 1.03 | 1.00 |
| 55 | 12.37 | O 86% | 1.12 | 1.11 | 1.20 | 1.14 |
| 56 | 12.76 | O 94% | 1.02 | 0.95 | 1.23 | 1.06 |
| 57 | 12.83 | O 93% | 1.36 | 1.23 | 1.25 | 1.28 |
| 58 | 13.15 | O 91% | 1.39 | 0.98 | 1.04 | 1.14 |
| 59 | 13.42 | O 91% | 1.12 | 0.89 | 1.06 | 1.02 |
| 60 | 14.12 | O 93% | 0.73 | 0.95 | 0.90 | 0.86 |
| 61 | 14.19 | O 90% | 1.20 | 1.09 | 1.25 | 1.18 |
| 62 | 14.63 | O 94% | 0.93 | 0.61 | 0.76 | 0.77 |
| 63 | 14.98 | O 89% | 0.81 | 0.52 | 0.85 | 0.73 |
| 64 | 15.03 | O 92% | 1.60 | 0.57 | 0.78 | 0.98 |
| 65 | 15.27 | O 91% | 0.88 | 0.27 | 0.67 | 0.61 |
| 66 | 15.42 | O 94% | 1.30 | 0.60 | 0.86 | 0.92 |
| 67 | 15.49 | O 88% | 0.81 | 0.72 | 1.05 | 0.86 |
| 68 | 15.57 | O 92% | 1.57 | 0.78 | 0.89 | 1.08 |
| 69 | 15.87 | O 88% | 1.03 | 0.56 | 0.68 | 0.76 |
| 70 | 16.19 | O 92% | 1.07 | 0.76 | 0.78 | 0.87 |
| 71 | 16.65 | O 95% | 1.16 | 0.61 | 0.68 | 0.82 |
| 72 | 16.85 | O 94% | 1.50 | 0.57 | 0.65 | 0.91 |
| 73 | 17.09 | O 87% | 1.33 | 0.36 | 0.49 | 0.73 |
| 74 | 17.54 | O 94% | 0.90 | 0.65 | 0.94 | 0.83 |
| 75 | 18.01 | O 94% | 1.57 | 0.71 | 0.90 | 1.06 |
| 76 | 18.16 | O 79% | 0.62 | 0.35 | 0.63 | 0.53 |
| 77 | 18.45 | O 84% | 0.78 | 0.50 | 0.76 | 0.68 |
| 78 | 18.61 | O 85% | 1.02 | 0.54 | 0.88 | 0.81 |
| 79 | 18.83 | O 88% | 1.18 | 0.66 | 0.83 | 0.89 |
| 80 | 19.28 | O 96% | 1.37 | 0.83 | 0.97 | 1.06 |
| 81 | 19.55 | O 96% | 0.77 | 0.91 | 1.18 | 0.95 |
| 82 | 19.71 | O 95% | 0.72 | 0.60 | 0.92 | 0.75 |
| 83 | 20.29 | O 96% | 0.67 | 1.07 | 1.29 | 1.01 |
| 84 | 21.13 | O 94% | 0.88 | 0.75 | 1.30 | 0.97 |
| 85 | 24.81 | O 64% | 0.67 | 0.19 | 0.58 | 0.48 |
| 86 | 25.99 | O 59% | 0.66 | 0.23 | 0.71 | 0.53 |
| 87 | 26.54 | O 62% | 0.61 | 0.44 | 0.47 | 0.51 |
| 88 | 27.50 | O 61% | 0.13 | 0.07 | 0.40 | 0.20 |
| 89 | 28.69 | O 74% | 0.41 | 0.28 | 0.44 | 0.38 |
| 90 | 29.06 | O 72% | 0.29 | 0.10 | 0.38 | 0.26 |

Over the whole mesh, with the branches numbered by frequency at each wave vector:

| Branch | Range (THz) | Mean γ | Its standard deviation | Heat capacity at 300 K (k) | Mostly |
| --- | --- | --- | --- | --- | --- |
| 1 | 0.34 to 2.55 | 0.51 | 0.54 | 0.994 | Sn 46% |
| 2 | 0.46 to 2.70 | 0.25 | 0.34 | 0.992 | Sn 43% |
| 3 | 0.76 to 2.87 | 0.44 | 0.52 | 0.988 | Sn 38% |
| 4 | 2.04 to 2.99 | 0.35 | 0.56 | 0.986 | Mn 41% |
| 5 | 2.28 to 3.19 | 0.14 | 0.48 | 0.983 | Mn 41% |
| 6 | 2.63 to 3.31 | 0.34 | 0.49 | 0.981 | Mn 43% |
| 7 | 2.75 to 3.42 | 0.49 | 0.41 | 0.979 | Mn 45% |
| 8 | 3.03 to 3.53 | 0.45 | 0.40 | 0.977 | Mn 45% |
| 9 | 3.21 to 3.62 | 0.47 | 0.42 | 0.974 | Mn 42% |
| 10 | 3.49 to 3.75 | 0.47 | 0.45 | 0.972 | Mn 41% |
| 11 | 3.67 to 3.87 | 0.58 | 0.43 | 0.970 | Mn 42% |
| 12 | 3.75 to 4.02 | 0.69 | 0.41 | 0.969 | Mn 45% |
| 13 | 3.83 to 4.10 | 0.72 | 0.32 | 0.967 | Mn 46% |
| 14 | 3.96 to 4.17 | 0.66 | 0.38 | 0.965 | Mn 46% |
| 15 | 4.09 to 4.34 | 0.61 | 0.36 | 0.963 | Mn 43% |
| 16 | 4.21 to 4.44 | 0.74 | 0.34 | 0.961 | Mn 44% |
| 17 | 4.32 to 4.58 | 0.75 | 0.30 | 0.959 | Mn 45% |
| 18 | 4.43 to 4.71 | 0.77 | 0.23 | 0.956 | Mn 45% |
| 19 | 4.56 to 4.86 | 0.83 | 0.18 | 0.954 | Mn 44% |
| 20 | 4.76 to 5.02 | 1.00 | 0.22 | 0.951 | Mn 46% |
| 21 | 4.88 to 5.19 | 1.10 | 0.21 | 0.947 | Mn 47% |
| 22 | 5.03 to 5.30 | 1.11 | 0.22 | 0.945 | Mn 47% |
| 23 | 5.10 to 5.40 | 1.20 | 0.22 | 0.943 | Mn 43% |
| 24 | 5.25 to 5.67 | 1.14 | 0.24 | 0.939 | Mn 44% |
| 25 | 5.41 to 5.83 | 1.14 | 0.22 | 0.936 | Mn 44% |
| 26 | 5.50 to 5.94 | 1.16 | 0.24 | 0.932 | Mn 43% |
| 27 | 5.81 to 6.10 | 1.09 | 0.23 | 0.928 | Mn 41% |
| 28 | 5.95 to 6.34 | 1.21 | 0.26 | 0.924 | Mn 39% |
| 29 | 6.14 to 6.49 | 1.26 | 0.25 | 0.919 | O 41% |
| 30 | 6.34 to 6.63 | 1.12 | 0.19 | 0.915 | O 44% |
| 31 | 6.47 to 6.76 | 1.16 | 0.19 | 0.911 | O 47% |
| 32 | 6.66 to 6.91 | 1.17 | 0.22 | 0.907 | O 47% |
| 33 | 6.84 to 7.07 | 1.23 | 0.25 | 0.903 | O 45% |
| 34 | 6.98 to 7.22 | 1.20 | 0.18 | 0.899 | O 45% |
| 35 | 7.08 to 7.42 | 1.08 | 0.18 | 0.895 | O 44% |
| 36 | 7.16 to 7.54 | 1.02 | 0.19 | 0.891 | O 46% |
| 37 | 7.39 to 7.68 | 0.97 | 0.19 | 0.887 | O 50% |
| 38 | 7.57 to 7.77 | 0.99 | 0.17 | 0.883 | O 48% |
| 39 | 7.69 to 7.89 | 1.05 | 0.13 | 0.880 | O 44% |
| 40 | 7.85 to 8.14 | 1.08 | 0.15 | 0.874 | O 43% |
| 41 | 8.03 to 8.37 | 1.16 | 0.26 | 0.869 | O 45% |
| 42 | 8.18 to 8.47 | 1.28 | 0.22 | 0.864 | O 48% |
| 43 | 8.42 to 8.66 | 1.34 | 0.16 | 0.858 | O 55% |
| 44 | 8.48 to 8.87 | 1.30 | 0.24 | 0.854 | O 54% |
| 45 | 8.65 to 9.12 | 0.98 | 0.16 | 0.848 | O 57% |
| 46 | 8.86 to 9.30 | 0.88 | 0.12 | 0.842 | O 60% |
| 47 | 9.13 to 9.50 | 1.27 | 0.34 | 0.835 | O 67% |
| 48 | 9.31 to 9.62 | 1.02 | 0.30 | 0.828 | O 73% |
| 49 | 9.61 to 9.88 | 0.74 | 0.10 | 0.820 | O 74% |
| 50 | 10.02 to 10.53 | 0.68 | 0.10 | 0.803 | O 87% |
| 51 | 10.33 to 11.29 | 0.88 | 0.12 | 0.789 | O 89% |
| 52 | 10.78 to 11.59 | 1.66 | 0.27 | 0.772 | O 86% |
| 53 | 11.38 to 11.83 | 0.89 | 0.15 | 0.756 | O 93% |
| 54 | 11.67 to 12.25 | 0.98 | 0.10 | 0.747 | O 91% |
| 55 | 12.29 to 12.65 | 1.17 | 0.06 | 0.725 | O 89% |
| 56 | 12.66 to 12.89 | 1.11 | 0.06 | 0.716 | O 92% |
| 57 | 12.86 to 13.43 | 1.26 | 0.09 | 0.700 | O 92% |
| 58 | 13.14 to 13.75 | 1.05 | 0.04 | 0.688 | O 91% |
| 59 | 13.41 to 14.18 | 1.04 | 0.05 | 0.676 | O 91% |
| 60 | 13.93 to 14.42 | 0.99 | 0.07 | 0.662 | O 91% |
| 61 | 14.19 to 14.70 | 0.95 | 0.08 | 0.651 | O 92% |
| 62 | 14.54 to 14.97 | 0.87 | 0.10 | 0.641 | O 92% |
| 63 | 14.84 to 15.16 | 0.76 | 0.07 | 0.631 | O 91% |
| 64 | 14.95 to 15.31 | 0.80 | 0.08 | 0.626 | O 91% |
| 65 | 15.24 to 15.54 | 0.83 | 0.11 | 0.618 | O 91% |
| 66 | 15.39 to 15.66 | 0.81 | 0.09 | 0.612 | O 91% |
| 67 | 15.49 to 15.85 | 0.84 | 0.08 | 0.607 | O 91% |
| 68 | 15.62 to 16.07 | 0.95 | 0.10 | 0.600 | O 92% |
| 69 | 15.88 to 16.30 | 0.94 | 0.06 | 0.591 | O 92% |
| 70 | 16.16 to 16.54 | 0.87 | 0.07 | 0.582 | O 92% |
| 71 | 16.38 to 16.75 | 0.87 | 0.06 | 0.574 | O 93% |
| 72 | 16.58 to 17.03 | 0.79 | 0.05 | 0.565 | O 92% |
| 73 | 16.93 to 17.60 | 0.82 | 0.08 | 0.549 | O 90% |
| 74 | 17.54 to 17.93 | 0.80 | 0.07 | 0.532 | O 90% |
| 75 | 17.94 to 18.23 | 0.67 | 0.14 | 0.519 | O 82% |
| 76 | 18.10 to 18.42 | 0.77 | 0.11 | 0.513 | O 86% |
| 77 | 18.39 to 18.56 | 0.68 | 0.06 | 0.506 | O 81% |
| 78 | 18.58 to 18.82 | 0.81 | 0.08 | 0.499 | O 85% |
| 79 | 18.66 to 18.99 | 0.89 | 0.05 | 0.495 | O 92% |
| 80 | 19.17 to 19.41 | 0.97 | 0.06 | 0.477 | O 94% |
| 81 | 19.43 to 19.68 | 0.89 | 0.04 | 0.468 | O 95% |
| 82 | 19.67 to 19.91 | 0.88 | 0.05 | 0.461 | O 95% |
| 83 | 20.29 to 20.76 | 0.99 | 0.01 | 0.440 | O 95% |
| 84 | 21.04 to 21.45 | 0.99 | 0.01 | 0.416 | O 95% |
| 85 | 24.60 to 25.01 | 0.46 | 0.01 | 0.311 | O 64% |
| 86 | 25.99 to 26.48 | 0.51 | 0.02 | 0.273 | O 61% |
| 87 | 26.55 to 27.33 | 0.49 | 0.01 | 0.255 | O 62% |
| 88 | 27.51 to 28.10 | 0.25 | 0.03 | 0.236 | O 65% |
| 89 | 28.68 to 28.91 | 0.38 | 0.01 | 0.216 | O 73% |
| 90 | 29.06 to 29.35 | 0.25 | 0.01 | 0.209 | O 70% |

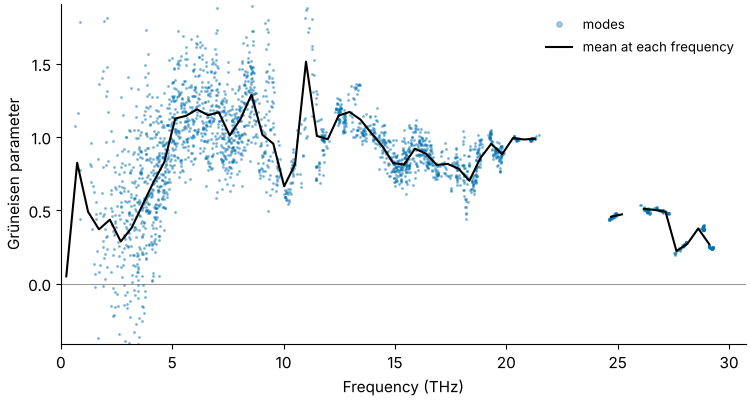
The volume Grüneisen parameters of 2,500 modes of S2 picked at random from the mesh, of which 20 lie outside the plot. A positive one softens as the crystal swells. Modes with a negative one hold 3.0% of the heat capacity at 300 K.

#### Expansion to first order

Warming at a fixed cell builds up a thermal pressure, positive in compression, whose slope with temperature is Σ c·γᵢ/V over the modes, where c is a mode's heat capacity. Letting the cell yield turns that into α = S·Σ c·γ/V. At 300 K, Cv = 2.2675 k per atom and V = 12.347 Å³ per atom, so Cv/V = 2.5355 MPa/K.

| Direction | γ, weighted by heat capacity | Thermal pressure's slope (MPa/K) | α (10⁻⁶/K) |
| --- | --- | --- | --- |
| xx | 0.869 | 2.202 | 4.60 |
| yy | 0.918 | 2.329 | 11.90 |
| zz | 0.870 | 2.206 | 5.14 |
| yz | 0.067 | 0.171 | 5.72 |
| xz | −0.068 | −0.171 | −1.00 |
| xy | 0.025 | 0.064 | 13.04 |

The first three add up to a volume coefficient of 21.6×10⁻⁶/K, and the shears are engineering strains. The tensor's principal values are 0.0, 5.4, 16.2×10⁻⁶/K. Zero-point motion alone swells the static cell by 0.68% in volume. The heat capacity at constant pressure adds T·V·α·C·α, which is 0.0137 k per atom at 300 K.

| T (K) | γ = αBV/Cv | α along a (10⁻⁶/K) | along b | along c | α volume | Volume over the static one (%) | Cp (J/(K mol of atoms)) |
| --- | --- | --- | --- | --- | --- | --- | --- |
| 30 | 0.629 | 0.15 | 1.35 | −0.10 | 0.74 | 0.684 | 0.917 |
| 40 | 0.659 | 0.22 | 2.23 | −0.03 | 1.55 | 0.685 | 1.841 |
| 50 | 0.707 | 0.34 | 3.20 | 0.16 | 2.63 | 0.687 | 2.909 |
| 75 | 0.805 | 0.79 | 5.66 | 0.85 | 5.79 | 0.698 | 5.637 |
| 100 | 0.859 | 1.33 | 7.81 | 1.62 | 8.86 | 0.716 | 8.086 |
| 125 | 0.887 | 1.88 | 9.51 | 2.35 | 11.55 | 0.742 | 10.212 |
| 150 | 0.900 | 2.41 | 10.81 | 3.00 | 13.84 | 0.773 | 12.064 |
| 200 | 0.907 | 3.34 | 12.56 | 4.09 | 17.39 | 0.852 | 15.068 |
| 250 | 0.904 | 4.06 | 13.61 | 4.90 | 19.88 | 0.945 | 17.307 |
| 300 | 0.899 | 4.60 | 14.28 | 5.49 | 21.64 | 1.050 | 18.967 |
| 350 | 0.894 | 4.99 | 14.71 | 5.93 | 22.90 | 1.161 | 20.207 |
| 400 | 0.890 | 5.28 | 15.02 | 6.27 | 23.82 | 1.278 | 21.146 |
| 450 | 0.886 | 5.50 | 15.23 | 6.52 | 24.51 | 1.399 | 21.869 |
| 500 | 0.884 | 5.67 | 15.39 | 6.71 | 25.03 | 1.523 | 22.435 |
| 600 | 0.879 | 5.91 | 15.60 | 6.98 | 25.76 | 1.777 | 23.254 |
| 700 | 0.877 | 6.06 | 15.73 | 7.16 | 26.22 | 2.037 | 23.809 |
| 800 | 0.875 | 6.17 | 15.82 | 7.28 | 26.53 | 2.301 | 24.207 |
| 900 | 0.873 | 6.24 | 15.88 | 7.36 | 26.75 | 2.567 | 24.508 |
| 1000 | 0.872 | 6.29 | 15.92 | 7.43 | 26.91 | 2.836 | 24.745 |

Under 30 K the mesh is too coarse for the few modes that count.

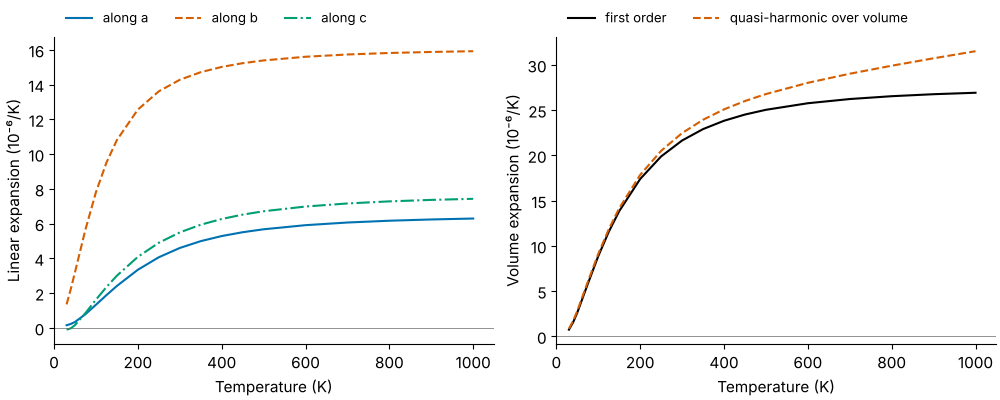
The coefficients of thermal expansion of S2, along the conventional cell's axes to first order (left) and of its volume (right). The quasi-harmonic curve ends where its least free energy leaves the volumes in the fit, or at 1,000 K.

#### The quasi-harmonic approximation over volume

At each of these volumes the cell's shape and the atoms were relaxed in the static potential, and the phonons were calculated again. Energies are in meV per atom, the static one being measured from the static minimum.

| Change (%) | Volume (Å³/atom) | Static energy | Static pressure (GPa) | Lowest mode (THz) | Mean (THz) | Phonons' free energy at 0 K | 300 K | 600 K | 900 K | In the fit |
| --- | --- | --- | --- | --- | --- | --- | --- | --- | --- | --- |
| −3.5 | 11.915 | 5.25 | 3.993 | 0.34 | 11.383 | 70.62 | 43.62 | −40.49 | −161.06 | yes |
| −2.0 | 12.100 | 1.68 | 2.210 | 0.33 | 11.247 | 69.77 | 42.40 | −42.51 | −163.96 | yes |
| −1.0 | 12.224 | 0.41 | 1.079 | 0.33 | 11.156 | 69.20 | 41.56 | −43.93 | −166.00 | yes |
| 0.0 | 12.347 | 0.00 | 0.000 | 0.33 | 11.065 | 68.64 | 40.69 | −45.39 | −168.11 | yes |
| 1.0 | 12.470 | 0.40 | −1.027 | 0.32 | 10.977 | 68.10 | 39.86 | −46.80 | −170.16 | yes |
| 2.0 | 12.594 | 1.57 | −2.004 | 0.32 | 10.892 | 67.57 | 39.03 | −48.22 | −172.20 | yes |
| 3.5 | 12.779 | 4.68 | −3.362 | 0.31 | 10.768 | 66.80 | 37.78 | −50.37 | −175.32 | yes |
| 5.0 | 12.964 | 9.28 | −4.540 | 0.28 | 10.656 | 66.10 | 36.57 | −52.47 | −178.39 | yes |
| 7.0 | 13.211 | 17.33 | −5.921 | 0.28 | 10.516 | 65.24 | 35.09 | −55.08 | −182.19 | yes |
| 9.5 | 13.520 | 30.25 | −7.420 | 0.27 | 10.346 | 64.18 | 33.04 | −58.73 | −187.53 | yes |

The static energy is fitted by a third-order Birch–Murnaghan curve, which gives the calculated pressures within 0.12 GPa, and the phonons' free energy by a parabola, which misses it at 300 K by at most 0.071 meV per atom. Their sum F is least at the equilibrium volume. There B = V·∂²F/∂V², α = (∂s/∂V)/B with s the entropy, and Cp = Cv + T·V·B·α².

| T (K) | Volume (Å³/atom) | B (GPa) | α volume (10⁻⁶/K) | The same to first order | Cp (J/(K mol of atoms)) |
| --- | --- | --- | --- | --- | --- |
| 0 | 12.4261 | 103.7 | 0.0 | 0.0 | 0.000 |
| 50 | 12.4265 | 103.6 | 2.8 | 2.6 | 2.935 |
| 75 | 12.4277 | 103.4 | 6.0 | 5.8 | 5.684 |
| 100 | 12.4301 | 103.1 | 9.1 | 8.9 | 8.144 |
| 125 | 12.4333 | 102.8 | 11.8 | 11.5 | 10.278 |
| 150 | 12.4373 | 102.5 | 14.2 | 13.8 | 12.134 |
| 200 | 12.4474 | 101.8 | 17.8 | 17.4 | 15.142 |
| 250 | 12.4594 | 101.1 | 20.5 | 19.9 | 17.379 |
| 300 | 12.4731 | 100.3 | 22.5 | 21.6 | 19.037 |
| 350 | 12.4875 | 99.5 | 23.9 | 22.9 | 20.274 |
| 400 | 12.5027 | 98.7 | 25.1 | 23.8 | 21.211 |
| 450 | 12.5188 | 97.9 | 26.0 | 24.5 | 21.933 |
| 500 | 12.5353 | 97.1 | 26.8 | 25.0 | 22.499 |
| 600 | 12.5698 | 95.4 | 28.0 | 25.8 | 23.321 |
| 700 | 12.6055 | 93.8 | 29.0 | 26.2 | 23.884 |
| 800 | 12.6428 | 92.1 | 29.9 | 26.5 | 24.294 |
| 900 | 12.6813 | 90.4 | 30.7 | 26.8 | 24.612 |
| 1000 | 12.7206 | 88.7 | 31.5 | 26.9 | 24.870 |

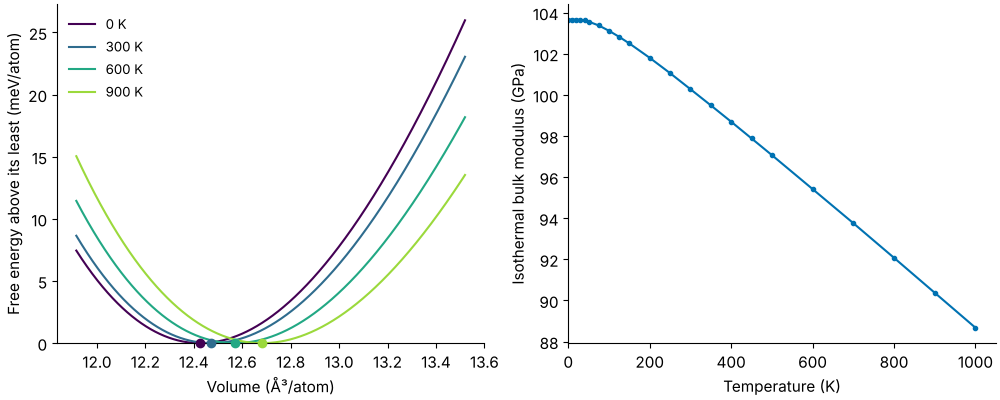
The fitted quasi-harmonic free energy of S2 against volume, each curve measured from its own lowest value, with a dot on each minimum that lies inside the range (left). The bulk modulus is the curvature at the minimum (right).

#### Error bars

The first-order calculation was repeated with a supercell of 1200 atoms, a mesh of 8×6×4 and strains of ±1.0%. Its lowest mode is 0.48 THz. At 300 K the two runs give the following.

| Run | α along a (10⁻⁶/K) | along b | along c | α volume | γ = αBV/Cv | Static B (GPa) | Cp (J/(K mol of atoms)) | Entropy (J/(K mol of atoms)) |
| --- | --- | --- | --- | --- | --- | --- | --- | --- |
| Main | 4.60 | 14.28 | 5.49 | 21.64 | 0.90 | 105.32 | 18.97 | 19.74 |
| Repeated | 4.66 | 13.84 | 5.59 | 21.42 | 0.89 | 105.37 | 18.96 | 19.74 |

The fit over volume was repeated without an outer volume.

| Fit | B (GPa) | α volume (10⁻⁶/K) |
| --- | --- | --- |
| All volumes | 100.28 | 22.46 |
| Without the smallest | 101.63 | 22.32 |
| Without the largest | 100.56 | 22.39 |

| Value | Source | Arithmetic | Change |
| --- | --- | --- | --- |
| Volume expansion, first order (10⁻⁶/K) | supercell, mesh and strain | 21.42 − 21.64 | −0.22 |
| Volume expansion, first order (10⁻⁶/K) | the two theories | 22.46 − 21.64 | 0.82 |
| Volume expansion, quasi-harmonic over volume (10⁻⁶/K) | the two theories | 21.64 − 22.46 | −0.82 |
| Volume expansion, quasi-harmonic over volume (10⁻⁶/K) | the fit's range | 22.32 − 22.46 | −0.14 |
| Grüneisen parameter, αBV/Cv | supercell, mesh and strain | 0.89 − 0.90 | −0.01 |
| Grüneisen parameter, αBV/Cv | the two theories | 0.82 × 0.0415, which is BV/Cv in 10⁶ K | 0.03 |
| Cp (J/(K mol of atoms)) | supercell, mesh and strain | 18.96 − 18.97 | −0.01 |
| Cp (J/(K mol of atoms)) | the expansion's bar | 2 × 0.85/21.64 × 0.11, which is Cp − Cv | 0.01 |
| Vibrational entropy (J/(K mol of atoms)) | supercell, mesh and strain | 19.74 − 19.74 | 0.00 |
| Static bulk modulus (GPa) | supercell, mesh and strain | 105.37 − 105.32 | 0.05 |
| Bulk modulus, quasi-harmonic over volume (GPa) | the fit's range | 101.63 − 100.28 | 1.35 |

A value's bar is the root of the sum of the squares of its changes, and at least one in the last place that is printed.

### The polymorph's values

| At 300 K | Value | Error bar | The bar covers |
| --- | --- | --- | --- |
| Volume expansion, first order (10⁻⁶/K) | 21.6 | ±0.8 | supercell, mesh and strain; the two theories |
| Volume expansion, quasi-harmonic over volume (10⁻⁶/K) | 22.5 | ±0.8 | the two theories; the fit's range |
| Grüneisen parameter, αBV/Cv | 0.90 | ±0.03 | supercell, mesh and strain; the two theories |
| Cp (J/(K mol of atoms)) | 18.97 | ±0.01 | supercell, mesh and strain; the expansion's bar |
| Vibrational entropy (J/(K mol of atoms)) | 19.74 | ±0.01 | supercell, mesh and strain |
| Static bulk modulus (GPa) | 105.3 | ±0.1 | supercell, mesh and strain |
| Bulk modulus, quasi-harmonic over volume (GPa) | 100.3 | ±1.4 | the fit's range |
| Cp (J/(g K)) | 0.492 | ±0.001 | supercell, mesh and strain; the expansion's bar |
| Debye temperature of the hot limit, from the mean square frequency (K) | 808 | not calculated | nothing |

The linear expansion of S2 at 300 K, to first order and in 10⁻⁶/K, is:

| Run | Along a | Along b | Along c | Least principal value | Middle | Greatest |
| --- | --- | --- | --- | --- | --- | --- |
| Main | 4.6 | 14.3 | 5.5 | 0.0 | 5.4 | 16.2 |
| Repeated with other settings | 4.7 | 13.8 | 5.6 | 0.1 | 5.6 | 15.8 |

No bar covers anharmonicity beyond the quasi-harmonic level or the functional's error. The potential has no spins, so magnetic order, its heat capacity and its coupling to the lattice are left out. No separate long-range electric term is added to the phonons, so the splitting of longitudinal from transverse optical modes is missing at Γ and rough near it. Values above room temperature assume that the phase survives.

## Thermal conductivity of the lattice of polymorph S2

The phonons here are calculated in the learned interatomic potential that was used for the structure search.

Phonons carry heat in two ways. Each mode travels as a particle until it is scattered, which gives κ = Σ c·v·v·τ/V from its heat capacity c, group velocity v and lifetime τ. Where branches lie closer together than their widths, heat also passes between them like a wave. That second part, the coherence, comes from the terms of the Green–Kubo formula that join two different branches at one wave vector, each weighted by a Lorentzian of their difference in frequency with the sum of their widths. It is negligible in simple crystals, but its share grows with temperature, and it can dominate in large or soft cells. Both need the modes' widths, and so the cubic part of the energy.

### Polymorph S2

The structure (30 atoms in the primitive cell) is at rest in the potential, and its harmonic constants come from a supercell of 3360 atoms.

#### How anharmonic it is

Six supercells were drawn at each temperature from the harmonic phonons' own distribution of displacements, with zero-point motion and without modes under 0.3 THz. The measure is the rms of the force that the harmonic constants miss, over the rms of the whole force. The test's supercell is smaller than the phonons', and has harmonic constants of its own. Perturbation theory is taken here to be rough where that passes 0.4.

| T (K) | All atoms | O | S | Mn | Sn |
| --- | --- | --- | --- | --- | --- |
| 100 | 0.194 | 0.189 | 0.209 | 0.210 | 0.187 |
| 300 | 0.233 | 0.230 | 0.223 | 0.295 | 0.218 |
| 600 | 0.317 | 0.315 | 0.305 | 0.394 | 0.284 |

#### Third-order force constants

Each atom of the primitive cell was moved by ±0.03 Å along each axis, together with each atom within 5.24 Å of it, in a supercell of 150 atoms. That took 52,560 supercells. From the force F on a third atom, Φ = −[F(+,+) − F(+,−) − F(−,+) + F(−,−)]/(4h²), where h is the step. The constants were kept for the 35,184 ordered sets of three atoms, the first in the primitive cell, that all lie within that range of one another. They should not depend on the order of the three, and averaging over the orders changed them by 0.34%. They should also sum to zero over any one atom, since moving the whole crystal costs nothing. The cut-off breaks that rule slightly, and restoring it changed them by 0.58%.

#### Widths

A mode decays into two others, or merges with one, at a rate given by the golden rule, and its width is that rate over 2π. The sum runs over a mesh of 200 wave vectors, of which 101 are distinct, with tetrahedra for the conservation of energy. Natural isotopes add a width that doesn't depend on temperature. Widths here are full widths in THz, and a lifetime is τ = 1/(2π × width). These are the optical modes at Γ. The rule fails for a mode that is wider than its frequency, and overstates the isotopes' width in a flat branch. No separate long-range electric term is added to the phonons, so the splitting of longitudinal from transverse optical modes is missing at Γ and rough near it.

| Mode | THz | Width at 100 K | 300 K | 600 K | From isotopes | Lifetime at 300 K (ps) |
| --- | --- | --- | --- | --- | --- | --- |
| 4 | 2.17 | 0.0144 | 0.0656 | 0.1392 | 0.0001 | 2.42 |
| 5 | 2.59 | 0.0134 | 0.0644 | 0.1375 | 0.0002 | 2.46 |
| 6 | 2.83 | 0.0154 | 0.0669 | 0.1408 | 0.0002 | 2.37 |
| 7 | 2.95 | 0.0161 | 0.0760 | 0.1619 | 0.0002 | 2.09 |
| 8 | 3.19 | 0.0156 | 0.0735 | 0.1571 | 0.0004 | 2.15 |
| 9 | 3.40 | 0.0182 | 0.0848 | 0.1803 | 0.0007 | 1.86 |
| 10 | 3.65 | 0.0207 | 0.0990 | 0.2118 | 0.0008 | 1.60 |
| 11 | 3.80 | 0.0177 | 0.0858 | 0.1841 | 0.0009 | 1.84 |
| 12 | 3.94 | 0.0170 | 0.0767 | 0.1625 | 0.0005 | 2.06 |
| 13 | 4.02 | 0.0219 | 0.0964 | 0.2055 | 0.0006 | 1.64 |
| 14 | 4.09 | 0.0159 | 0.0761 | 0.1630 | 0.0007 | 2.07 |
| 15 | 4.28 | 0.0175 | 0.0784 | 0.1662 | 0.0006 | 2.01 |
| 16 | 4.37 | 0.0184 | 0.0848 | 0.1800 | 0.0004 | 1.87 |
| 17 | 4.48 | 0.0178 | 0.0907 | 0.1959 | 0.0004 | 1.75 |
| 18 | 4.61 | 0.0195 | 0.0879 | 0.1868 | 0.0004 | 1.80 |
| 19 | 4.69 | 0.0212 | 0.0869 | 0.1830 | 0.0004 | 1.82 |
| 20 | 4.93 | 0.0194 | 0.0880 | 0.1874 | 0.0005 | 1.80 |
| 21 | 5.02 | 0.0202 | 0.0848 | 0.1800 | 0.0004 | 1.87 |
| 22 | 5.11 | 0.0148 | 0.0692 | 0.1485 | 0.0006 | 2.28 |
| 23 | 5.36 | 0.0276 | 0.1102 | 0.2318 | 0.0004 | 1.44 |
| 24 | 5.66 | 0.0270 | 0.1066 | 0.2256 | 0.0005 | 1.49 |
| 25 | 5.72 | 0.0287 | 0.1239 | 0.2631 | 0.0007 | 1.28 |
| 26 | 5.79 | 0.0518 | 0.1735 | 0.3571 | 0.0002 | 0.916 |
| 27 | 5.99 | 0.0271 | 0.1066 | 0.2250 | 0.0007 | 1.48 |
| 28 | 6.23 | 0.0387 | 0.1520 | 0.3223 | 0.0002 | 1.05 |
| 29 | 6.40 | 0.0337 | 0.1320 | 0.2802 | 0.0003 | 1.20 |
| 30 | 6.44 | 0.0403 | 0.1402 | 0.2929 | 0.0005 | 1.13 |
| 31 | 6.76 | 0.0428 | 0.1597 | 0.3390 | 0.0005 | 0.993 |
| 32 | 6.77 | 0.0479 | 0.1732 | 0.3655 | 0.0008 | 0.915 |
| 33 | 6.91 | 0.0609 | 0.2177 | 0.4589 | 0.0003 | 0.730 |
| 34 | 6.98 | 0.0547 | 0.2220 | 0.4795 | 0.0008 | 0.714 |
| 35 | 7.09 | 0.0497 | 0.1642 | 0.3413 | 0.0005 | 0.966 |
| 36 | 7.12 | 0.0486 | 0.1789 | 0.3790 | 0.0007 | 0.886 |
| 37 | 7.58 | 0.0410 | 0.1633 | 0.3496 | 0.0007 | 0.970 |
| 38 | 7.59 | 0.0719 | 0.2352 | 0.4877 | 0.0005 | 0.675 |
| 39 | 7.74 | 0.0532 | 0.1770 | 0.3714 | 0.0018 | 0.890 |
| 40 | 7.88 | 0.0614 | 0.2084 | 0.4350 | 0.0001 | 0.763 |
| 41 | 8.09 | 0.0555 | 0.1921 | 0.4030 | 0.0006 | 0.826 |
| 42 | 8.31 | 0.0734 | 0.2386 | 0.4992 | 0.0014 | 0.663 |
| 43 | 8.59 | 0.0755 | 0.2514 | 0.5301 | 0.0022 | 0.627 |
| 44 | 8.68 | 0.0923 | 0.3083 | 0.6565 | 0.0036 | 0.510 |
| 45 | 8.91 | 0.0683 | 0.2145 | 0.4441 | 0.0038 | 0.729 |
| 46 | 9.11 | 0.0896 | 0.2752 | 0.5705 | 0.0019 | 0.575 |
| 47 | 9.44 | 0.1047 | 0.3052 | 0.6306 | 0.0014 | 0.519 |
| 48 | 9.60 | 0.0942 | 0.2778 | 0.5710 | 0.0009 | 0.571 |
| 49 | 9.64 | 0.0838 | 0.2476 | 0.5086 | 0.0007 | 0.641 |
| 50 | 10.41 | 0.1115 | 0.3293 | 0.6779 | 0.0051 | 0.476 |
| 51 | 10.74 | 0.1434 | 0.3739 | 0.7533 | 0.0007 | 0.425 |
| 52 | 11.20 | 0.1597 | 0.4307 | 0.8655 | 0.0014 | 0.368 |
| 53 | 11.76 | 0.1294 | 0.3459 | 0.6954 | 0.0041 | 0.455 |
| 54 | 11.98 | 0.1048 | 0.2863 | 0.5796 | 0.0015 | 0.553 |
| 55 | 12.37 | 0.1139 | 0.2997 | 0.6030 | 0.0035 | 0.525 |
| 56 | 12.76 | 0.1805 | 0.4281 | 0.8424 | 0.0066 | 0.366 |
| 57 | 12.83 | 0.1329 | 0.3456 | 0.6940 | 0.0003 | 0.460 |
| 58 | 13.15 | 0.1083 | 0.2812 | 0.5661 | 0.0007 | 0.565 |
| 59 | 13.42 | 0.1271 | 0.3202 | 0.6398 | 0.0014 | 0.495 |
| 60 | 14.12 | 0.1098 | 0.2762 | 0.5527 | 0.0045 | 0.567 |
| 61 | 14.19 | 0.1411 | 0.3419 | 0.6762 | 0.0009 | 0.464 |
| 62 | 14.63 | 0.1076 | 0.2579 | 0.5098 | 0.0016 | 0.613 |
| 63 | 14.98 | 0.1599 | 0.3352 | 0.6456 | 0.0047 | 0.468 |
| 64 | 15.03 | 0.1221 | 0.2852 | 0.5582 | 0.0036 | 0.551 |
| 65 | 15.27 | 0.2696 | 0.5156 | 0.9734 | 0.0066 | 0.305 |
| 66 | 15.42 | 0.1308 | 0.2932 | 0.5717 | 0.0034 | 0.537 |
| 67 | 15.49 | 0.1848 | 0.3676 | 0.6998 | 0.0056 | 0.426 |
| 68 | 15.57 | 0.0989 | 0.2452 | 0.4863 | 0.0022 | 0.643 |
| 69 | 15.87 | 0.1028 | 0.2307 | 0.4493 | 0.0017 | 0.685 |
| 70 | 16.19 | 0.1851 | 0.3802 | 0.7406 | 0.0044 | 0.414 |
| 71 | 16.65 | 0.1495 | 0.3270 | 0.6337 | 0.0029 | 0.482 |
| 72 | 16.85 | 0.1259 | 0.2627 | 0.5034 | 0.0061 | 0.592 |
| 73 | 17.09 | 0.1045 | 0.2180 | 0.4164 | 0.0013 | 0.726 |
| 74 | 17.54 | 0.1431 | 0.2856 | 0.5395 | 0.0008 | 0.556 |
| 75 | 18.01 | 0.1286 | 0.2472 | 0.4617 | 0.0016 | 0.640 |
| 76 | 18.16 | 0.0736 | 0.1487 | 0.2840 | 0.0205 | 0.940 |
| 77 | 18.45 | 0.1120 | 0.2270 | 0.4353 | 0.0133 | 0.662 |
| 78 | 18.61 | 0.1793 | 0.3546 | 0.6862 | 0.0126 | 0.433 |
| 79 | 18.83 | 0.2101 | 0.3948 | 0.7378 | 0.0120 | 0.391 |
| 80 | 19.28 | 0.1938 | 0.3586 | 0.6602 | 0.0308 | 0.409 |
| 81 | 19.55 | 0.1286 | 0.2304 | 0.4232 | 0.0156 | 0.647 |
| 82 | 19.71 | 0.1804 | 0.3244 | 0.5931 | 0.0129 | 0.472 |
| 83 | 20.29 | 0.1514 | 0.2638 | 0.4799 | 0.0000 | 0.603 |
| 84 | 21.13 | 0.1419 | 0.2460 | 0.4461 | 0.0459 | 0.545 |
| 85 | 24.81 | 0.1356 | 0.2253 | 0.4047 | 0.0936 | 0.499 |
| 86 | 25.99 | 0.2233 | 0.3222 | 0.5479 | 0.0329 | 0.448 |
| 87 | 26.54 | 0.1819 | 0.2629 | 0.4466 | 0.0000 | 0.605 |
| 88 | 27.50 | 0.0790 | 0.1366 | 0.2440 | 0.0049 | 1.12 |
| 89 | 28.69 | 0.0414 | 0.0714 | 0.1261 | 0.0055 | 2.07 |
| 90 | 29.06 | 0.0454 | 0.0753 | 0.1315 | 0.0000 | 2.11 |

Over the whole mesh at 300 K, with the branches numbered by frequency and the means weighted by heat capacity:

| Branch | Mean THz | Heat capacity (kJ/(m³ K)) | Mean speed (km/s) | Mean width (THz) | Particle conductivity (mW/(m K)) |
| --- | --- | --- | --- | --- | --- |
| 1 | 1.67 | 36.8 | 2.050 | 0.0323 | 455.5 |
| 2 | 1.93 | 36.8 | 1.986 | 0.0292 | 649.6 |
| 3 | 2.35 | 36.6 | 1.659 | 0.0446 | 422.5 |
| 4 | 2.60 | 36.7 | 1.149 | 0.0522 | 75.4 |
| 5 | 2.83 | 36.6 | 1.085 | 0.0531 | 57.4 |
| 6 | 3.01 | 36.6 | 0.848 | 0.0595 | 40.8 |
| 7 | 3.17 | 36.5 | 0.835 | 0.0659 | 34.8 |
| 8 | 3.33 | 36.4 | 0.700 | 0.0698 | 22.2 |
| 9 | 3.49 | 36.3 | 0.471 | 0.0728 | 7.8 |
| 10 | 3.64 | 36.2 | 0.453 | 0.0735 | 6.7 |
| 11 | 3.76 | 36.2 | 0.368 | 0.0793 | 4.0 |
| 12 | 3.86 | 36.1 | 0.450 | 0.0789 | 6.3 |
| 13 | 3.97 | 36.0 | 0.470 | 0.0755 | 7.1 |
| 14 | 4.08 | 36.0 | 0.444 | 0.0781 | 6.0 |
| 15 | 4.21 | 35.9 | 0.451 | 0.0789 | 6.4 |
| 16 | 4.32 | 35.8 | 0.417 | 0.0816 | 4.9 |
| 17 | 4.43 | 35.8 | 0.429 | 0.0821 | 5.5 |
| 18 | 4.58 | 35.6 | 0.493 | 0.0780 | 7.5 |
| 19 | 4.72 | 35.6 | 0.512 | 0.0815 | 7.3 |
| 20 | 4.88 | 35.4 | 0.429 | 0.0869 | 4.9 |
| 21 | 5.05 | 35.3 | 0.472 | 0.0955 | 5.3 |
| 22 | 5.16 | 35.2 | 0.487 | 0.0937 | 6.6 |
| 23 | 5.27 | 35.1 | 0.516 | 0.0992 | 6.8 |
| 24 | 5.44 | 35.0 | 0.582 | 0.1061 | 7.1 |
| 25 | 5.60 | 34.9 | 0.551 | 0.1173 | 6.5 |
| 26 | 5.75 | 34.8 | 0.603 | 0.1204 | 8.2 |
| 27 | 5.95 | 34.6 | 0.526 | 0.1293 | 4.9 |
| 28 | 6.12 | 34.4 | 0.585 | 0.1327 | 6.0 |
| 29 | 6.30 | 34.3 | 0.664 | 0.1454 | 6.9 |
| 30 | 6.49 | 34.1 | 0.556 | 0.1546 | 4.4 |
| 31 | 6.65 | 34.0 | 0.492 | 0.1619 | 3.4 |
| 32 | 6.80 | 33.8 | 0.472 | 0.1833 | 2.6 |
| 33 | 6.96 | 33.7 | 0.430 | 0.1885 | 2.1 |
| 34 | 7.11 | 33.5 | 0.445 | 0.1826 | 2.4 |
| 35 | 7.25 | 33.4 | 0.516 | 0.1814 | 3.2 |
| 36 | 7.39 | 33.2 | 0.495 | 0.1909 | 3.0 |
| 37 | 7.54 | 33.1 | 0.462 | 0.2037 | 2.2 |
| 38 | 7.67 | 32.9 | 0.340 | 0.1913 | 1.3 |
| 39 | 7.79 | 32.8 | 0.385 | 0.2049 | 1.5 |
| 40 | 7.99 | 32.6 | 0.390 | 0.2155 | 1.5 |
| 41 | 8.18 | 32.4 | 0.482 | 0.2279 | 2.2 |
| 42 | 8.34 | 32.2 | 0.405 | 0.2440 | 1.4 |
| 43 | 8.53 | 32.0 | 0.358 | 0.2643 | 1.0 |
| 44 | 8.67 | 31.8 | 0.428 | 0.2688 | 1.5 |
| 45 | 8.87 | 31.6 | 0.517 | 0.2630 | 2.4 |
| 46 | 9.06 | 31.4 | 0.445 | 0.2569 | 1.6 |
| 47 | 9.28 | 31.1 | 0.444 | 0.2954 | 1.4 |
| 48 | 9.49 | 30.9 | 0.384 | 0.2941 | 1.0 |
| 49 | 9.74 | 30.6 | 0.330 | 0.2706 | 0.8 |
| 50 | 10.25 | 29.9 | 0.481 | 0.3247 | 1.3 |
| 51 | 10.66 | 29.4 | 0.881 | 0.3329 | 4.5 |
| 52 | 11.15 | 28.8 | 0.890 | 0.3801 | 3.9 |
| 53 | 11.61 | 28.2 | 0.505 | 0.3259 | 1.6 |
| 54 | 11.87 | 27.8 | 0.648 | 0.3404 | 3.5 |
| 55 | 12.48 | 27.0 | 0.402 | 0.3153 | 1.1 |
| 56 | 12.73 | 26.7 | 0.247 | 0.3582 | 0.3 |
| 57 | 13.15 | 26.1 | 0.636 | 0.3556 | 2.0 |
| 58 | 13.50 | 25.6 | 0.640 | 0.3094 | 2.4 |
| 59 | 13.81 | 25.2 | 0.817 | 0.3041 | 4.0 |
| 60 | 14.18 | 24.7 | 0.583 | 0.2980 | 2.0 |
| 61 | 14.48 | 24.3 | 0.649 | 0.3021 | 2.5 |
| 62 | 14.77 | 23.9 | 0.505 | 0.3047 | 1.5 |
| 63 | 15.02 | 23.5 | 0.384 | 0.3174 | 0.7 |
| 64 | 15.17 | 23.3 | 0.507 | 0.3625 | 1.2 |
| 65 | 15.37 | 23.0 | 0.432 | 0.3661 | 0.8 |
| 66 | 15.53 | 22.8 | 0.373 | 0.3822 | 0.6 |
| 67 | 15.69 | 22.6 | 0.417 | 0.3729 | 0.7 |
| 68 | 15.88 | 22.3 | 0.513 | 0.3181 | 1.3 |
| 69 | 16.12 | 22.0 | 0.545 | 0.3263 | 1.7 |
| 70 | 16.36 | 21.7 | 0.517 | 0.3039 | 1.4 |
| 71 | 16.57 | 21.4 | 0.508 | 0.2997 | 1.2 |
| 72 | 16.83 | 21.1 | 0.537 | 0.2650 | 1.4 |
| 73 | 17.25 | 20.5 | 0.795 | 0.2820 | 3.4 |
| 74 | 17.73 | 19.8 | 0.434 | 0.2647 | 1.0 |
| 75 | 18.12 | 19.3 | 0.286 | 0.1950 | 0.5 |
| 76 | 18.28 | 19.1 | 0.384 | 0.2250 | 0.8 |
| 77 | 18.47 | 18.9 | 0.228 | 0.2982 | 0.2 |
| 78 | 18.66 | 18.6 | 0.300 | 0.2997 | 0.4 |
| 79 | 18.80 | 18.4 | 0.318 | 0.3129 | 0.4 |
| 80 | 19.30 | 17.8 | 0.288 | 0.3455 | 0.3 |
| 81 | 19.56 | 17.5 | 0.364 | 0.2997 | 0.5 |
| 82 | 19.77 | 17.2 | 0.314 | 0.2865 | 0.4 |
| 83 | 20.42 | 16.4 | 0.459 | 0.2948 | 0.9 |
| 84 | 21.16 | 15.5 | 0.405 | 0.2962 | 0.6 |
| 85 | 24.76 | 11.6 | 0.395 | 0.4138 | 0.3 |
| 86 | 26.25 | 10.2 | 0.654 | 0.3161 | 1.4 |
| 87 | 26.99 | 9.5 | 0.944 | 0.2961 | 1.9 |
| 88 | 27.86 | 8.8 | 0.613 | 0.1836 | 1.6 |
| 89 | 28.83 | 8.0 | 0.205 | 0.2402 | 0.2 |
| 90 | 29.17 | 7.8 | 0.259 | 0.2046 | 0.2 |

The heat capacity comes to 2.53 MJ/(m³ K), and the last column to 1.99 W/(m K). The mean mode moves at 0.58 km/s and has a width of 0.20 THz, against a mean spacing between branches of 29.35/90 = 0.33 THz. Weighted by the particle conductivity, the median speed is 2.69 km/s, the median lifetime 8.1 ps and the median mean free path 25 nm.

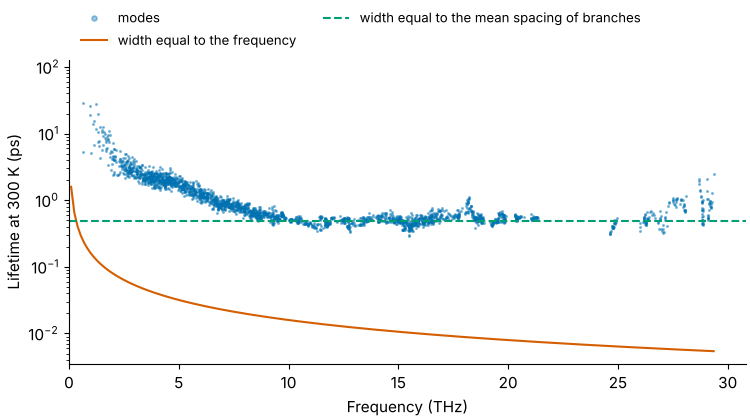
The lifetimes at 300 K of 2,500 modes of S2, picked at random from the mesh's distinct wave vectors. Modes below the dashed line overlap their neighbours, as do some above it where branches crowd. Below the solid line a mode would hardly oscillate, and none of those drawn lies there.

#### The conductivity

Conductivities are in W/(m K). x, y and z are the Cartesian axes in which the conventional cell's unit vectors are a = (1.000, 0.000, 0.000), b = (0.212, 0.977, 0.000), c = (0.004, 0.058, 0.998).

| T (K) | xx | yy | zz | yz | xz | xy | Mean as particles | Mean between branches | Mean in total | Width ÷ frequency, capped at 100%, mean by heat capacity |
| --- | --- | --- | --- | --- | --- | --- | --- | --- | --- | --- |
| 50 | 39.167 | 15.363 | 29.930 | 0.161 | 0.574 | −1.314 | 28.142 | 0.011 | 28.153 | 0.1% |
| 100 | 11.586 | 4.337 | 8.467 | 0.072 | 0.211 | −0.281 | 8.033 | 0.097 | 8.130 | 0.6% |
| 150 | 6.728 | 2.544 | 4.908 | 0.047 | 0.126 | −0.140 | 4.518 | 0.209 | 4.727 | 1.0% |
| 200 | 4.898 | 1.894 | 3.588 | 0.034 | 0.094 | −0.091 | 3.153 | 0.307 | 3.460 | 1.4% |
| 300 | 3.395 | 1.384 | 2.522 | 0.019 | 0.069 | −0.052 | 1.988 | 0.445 | 2.434 | 2.2% |
| 400 | 2.742 | 1.173 | 2.067 | 0.011 | 0.059 | −0.036 | 1.463 | 0.531 | 1.994 | 2.9% |
| 500 | 2.373 | 1.057 | 1.813 | 0.006 | 0.053 | −0.027 | 1.161 | 0.586 | 1.748 | 3.6% |
| 600 | 2.132 | 0.985 | 1.651 | 0.003 | 0.049 | −0.020 | 0.964 | 0.625 | 1.589 | 4.3% |
| 750 | 1.895 | 0.916 | 1.492 | 0.000 | 0.045 | −0.014 | 0.769 | 0.665 | 1.434 | 5.4% |
| 900 | 1.737 | 0.873 | 1.387 | −0.002 | 0.042 | −0.010 | 0.640 | 0.692 | 1.332 | 6.4% |

At 300 K the principal values are 1.38, 2.52 and 3.40, and the terms between branches give 18% of the mean. From 300 to 600 K the mean goes as T to the power −0.61, where particles with a classical heat capacity would give −1. The value at 50 K hangs on few modes, and is the least sure.

With the heat capacity C, the mean conductivity gives the diffusivity κ/C, which sets how fast a change of temperature spreads, and the effusivity √(κC), which sets how much heat a surface takes up.

| T (K) | κ (W/(m K)) | C (MJ/(m³ K)) | Diffusivity (mm²/s) | Effusivity (W √s/(m² K)) |
| --- | --- | --- | --- | --- |
| 100 | 8.13 | 1.09 | 7.49 | 2970 |
| 300 | 2.43 | 2.53 | 0.960 | 2480 |
| 600 | 1.59 | 3.08 | 0.515 | 2210 |

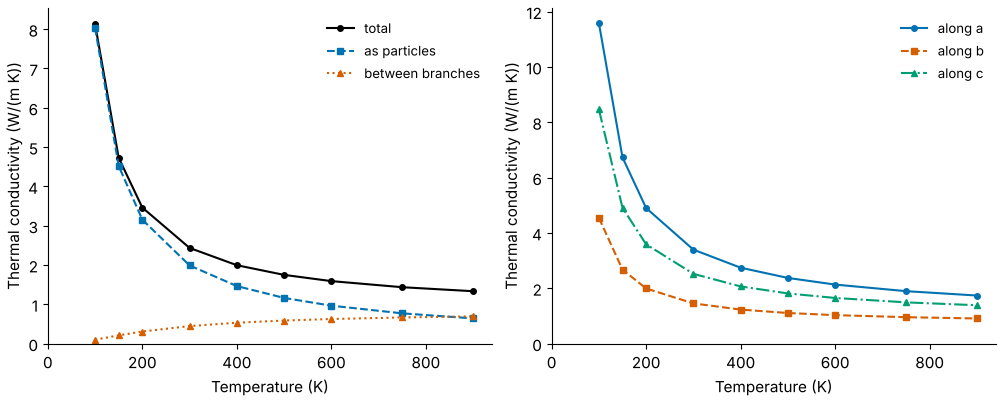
The lattice's thermal conductivity of S2, from the first run (on a mesh, with Lorentzian lines), as the mean over directions with its two parts (left), and in total along the conventional cell's axes (right).

#### Which phonons carry it

| Frequency (THz) | Particle conductivity at 300 K (mW/(m K)) |
| --- | --- |
| 0.00 to 1.47 | 818.8 |
| 1.47 to 2.94 | 863.6 |
| 2.94 to 4.40 | 126.7 |
| 4.40 to 5.87 | 65.1 |
| 5.87 to 7.34 | 35.8 |
| 7.34 to 8.81 | 15.1 |
| 8.81 to 10.28 | 7.7 |
| 10.28 to 11.75 | 10.6 |
| 11.75 to 13.21 | 6.3 |
| 13.21 to 14.68 | 11.6 |
| 14.68 to 16.15 | 7.9 |
| 16.15 to 17.62 | 7.8 |
| 17.62 to 19.09 | 3.2 |
| 19.09 to 20.56 | 1.8 |
| 20.56 to 22.02 | 0.8 |
| 22.02 to 23.49 | 0.0 |
| 23.49 to 24.96 | 0.3 |
| 24.96 to 26.43 | 1.4 |
| 26.43 to 27.90 | 3.2 |
| 27.90 to 29.36 | 0.7 |

| Mean free path up to (nm) | Share of the particle conductivity |
| --- | --- |
| 0.24 | 0.5% |
| 0.48 | 2.6% |
| 0.96 | 6.6% |
| 1.9 | 11.4% |
| 3.9 | 15.8% |
| 7.7 | 25.3% |
| 15 | 38.7% |
| 31 | 56.7% |
| 62 | 76.3% |

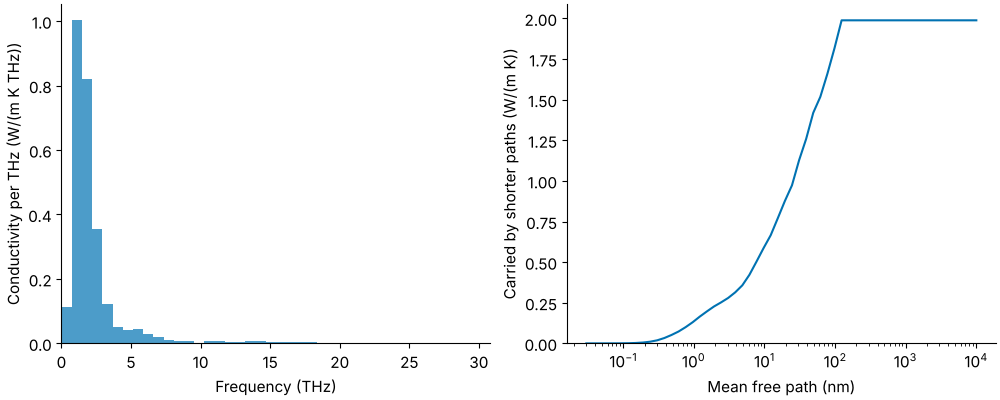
Which phonons of S2 carry the particle part of the conductivity at 300 K, by frequency (left) and accumulated over mean free path (right). Half of it comes from under 1.6 THz, and half from paths shorter than 25 nm.

Walls a distance L apart add a rate of about v/L to each mode. This is the mean conductivity with them, taking the terms between branches as unchanged, beside that of an isotopically pure crystal.

| T (K) | Large crystal | L = 10 nm | L = 30 nm | L = 100 nm | L = 1,000 nm | No isotopes |
| --- | --- | --- | --- | --- | --- | --- |
| 100 | 8.13 | 1.24 | 2.30 | 3.95 | 7.00 | 8.21 |
| 300 | 2.43 | 1.20 | 1.58 | 1.98 | 2.36 | 2.44 |
| 600 | 1.59 | 1.13 | 1.31 | 1.46 | 1.57 | 1.59 |

#### Convergence

At 300 K, as means over directions in W/(m K):

| Run | Wave vectors | Range of the constants (Å) | As particles | Between branches | Total |
| --- | --- | --- | --- | --- | --- |
| Main | 200 | 5.24 | 1.988 | 0.445 | 2.434 |
| Coarser mesh | 72 | 5.24 | 1.653 | 0.457 | 2.109 |
| Coarser mesh and shorter range | 72 | 4.29 | 1.540 | 0.461 | 2.001 |

The runs' differences give an error bar on the mean at 300 K. Where the finer mesh gives more, what a mesh misses is taken to go as its spacing.

| Source | Arithmetic | Change (W/(m K)) |
| --- | --- | --- |
| Mesh, carried on to an endless one | (2.434 − 2.109)/(∛(200/72) − 1) | 0.801 |
| Range of the constants | 2.001 − 2.109 | −0.108 |

The root of the sum of their squares is 0.808 W/(m K).

A finite mesh misses the longest sound waves, and relaxation times treat collisions that keep the crystal momentum as if they resisted the flow. Both tend to make the value too low, and leaving out four-phonon scattering and defects makes it too high.

### The polymorph's values

At 300 K the mean is 2.4 ± 0.8 W/(m K). That bar is the mean's alone, and covers the mesh and the range of the third-order constants, but those constants weren't tested against DFT for S2. It doesn't cover the harmonic supercell's size, four-phonon scattering, the shift of frequencies with temperature or defects, which may matter more.

At 300 K S2 conducts 3.40, 1.45 and 2.52 W/(m K) along its conventional axes a, b and c. Half of its particle part comes from mean free paths under 25 nm, and grains of 30 nm would bring the mean down to 1.58 W/(m K).

In S2 a coarser mesh changes the value at 300 K by −13%, so it isn't converged to better than that. The potential has no spins, so magnetic order, its heat capacity and its coupling to the lattice are left out. No separate long-range electric term is added to the phonons, so the splitting of longitudinal from transverse optical modes is missing at Γ and rough near it. The values are for a perfect crystal, and assume that the phase survives at each temperature.



Further known sources of error: the mesh of k-points or wave vectors.

## Inelastic neutron scattering of polymorph S2

The phonons here are calculated in the learned interatomic potential that was used for the structure search.

A neutron that creates a phonon loses that phonon's energy, so the scattering at each momentum transfer Q maps the spectrum. For one mode of angular frequency ω and eigenvector e, the strength is |Σ b·exp(−Q·U·Q/2)·(Q·e)/√m|²·(n + 1)·ħ/(2ω). Σ runs over the primitive cell's N atoms, b is the natural element's coherent scattering length in pymatgen's table, U the atom's mean square displacement, m its mass and n the mode's occupation. The dynamical matrix is taken at Q with the atoms' positions in its phases, so e already holds the phase factor through which the atoms interfere. S(Q, E) is the sum of the strengths in an energy bin, averaged over the directions of Q, and divided by N and by the bin's width. Modes under 0.1 THz are left out.

### Polymorph S2

The phonons are the learned potential's, from a supercell of 3360 atoms. In each of 40 shells of Q, 0.25 1/Å thick, 100 vectors were drawn at random. The table gives S(Q, E) in thousandths of fm² per meV and atom, averaged over ranges of Q in 1/Å. Empty rows are skipped. Below the optical modes the scattering comes from few of the vectors, and is the least sure. Warming fills the low modes, but its thermal factor also weakens every one-phonon line, so the warm spectrum can lie under the cold one at high energies.

| Energy (meV) | 20 K, Q 0 to 2 | 20 K, Q 2 to 4 | 20 K, Q 4 to 6 | 20 K, Q 6 to 8 | 20 K, Q 8 to 10 | 300 K, Q 2 to 10 |
| --- | --- | --- | --- | --- | --- | --- |
| 0.0 to 2.6 | 0.1 | 1.5 | 4.8 | 11.1 | 15.3 | 62.1 |
| 2.6 to 5.3 | 0.5 | 4.4 | 11.8 | 21.7 | 39.4 | 92.8 |
| 5.3 to 7.9 | 0.8 | 8.2 | 17.9 | 35.2 | 49.6 | 93.2 |
| 7.9 to 10.5 | 1.1 | 10.8 | 28.9 | 51.5 | 76.8 | 106.8 |
| 10.5 to 13.1 | 1.5 | 14.2 | 38.8 | 72.8 | 103.6 | 117.2 |
| 13.1 to 15.8 | 2.2 | 17.9 | 50.2 | 84.7 | 126.6 | 118.4 |
| 15.8 to 18.4 | 2.5 | 18.5 | 51.5 | 89.3 | 133.4 | 107.5 |
| 18.4 to 21.0 | 1.9 | 13.0 | 35.0 | 60.5 | 93.1 | 67.0 |
| 21.0 to 23.7 | 1.7 | 13.6 | 35.2 | 62.6 | 94.2 | 64.6 |
| 23.7 to 26.3 | 1.3 | 10.7 | 28.2 | 47.7 | 74.1 | 47.3 |
| 26.3 to 28.9 | 1.4 | 12.6 | 33.4 | 56.7 | 86.5 | 52.3 |
| 28.9 to 31.6 | 1.3 | 12.5 | 32.4 | 60.4 | 87.4 | 51.7 |
| 31.6 to 34.2 | 1.1 | 10.3 | 26.7 | 46.4 | 69.1 | 40.0 |
| 34.2 to 36.8 | 0.9 | 10.6 | 25.4 | 47.8 | 71.0 | 38.7 |
| 36.8 to 39.4 | 0.9 | 9.8 | 22.9 | 44.4 | 62.8 | 34.8 |
| 39.4 to 42.1 | 0.7 | 5.7 | 14.5 | 25.7 | 40.3 | 21.1 |
| 42.1 to 44.7 | 0.6 | 5.3 | 12.5 | 23.5 | 33.2 | 18.0 |
| 44.7 to 47.3 | 0.4 | 4.1 | 10.4 | 19.1 | 28.6 | 14.9 |
| 47.3 to 50.0 | 0.7 | 6.1 | 15.4 | 27.0 | 41.0 | 21.2 |
| 50.0 to 52.6 | 0.5 | 4.8 | 12.3 | 21.3 | 32.5 | 16.6 |
| 52.6 to 55.2 | 0.5 | 4.4 | 12.2 | 23.3 | 33.3 | 16.9 |
| 55.2 to 57.9 | 0.4 | 4.5 | 11.8 | 21.0 | 31.4 | 15.6 |
| 57.9 to 60.5 | 0.7 | 6.1 | 16.4 | 27.6 | 40.6 | 20.5 |
| 60.5 to 63.1 | 1.1 | 6.7 | 18.5 | 35.1 | 51.5 | 23.8 |
| 63.1 to 65.7 | 1.5 | 8.2 | 22.7 | 38.8 | 59.1 | 27.4 |
| 65.7 to 68.4 | 1.2 | 6.4 | 17.8 | 31.2 | 46.9 | 22.1 |
| 68.4 to 71.0 | 0.9 | 4.7 | 12.3 | 21.4 | 32.9 | 15.6 |
| 71.0 to 73.6 | 0.6 | 3.0 | 8.1 | 14.6 | 23.3 | 10.5 |
| 73.6 to 76.3 | 1.0 | 4.6 | 12.6 | 21.3 | 33.7 | 14.9 |
| 76.3 to 78.9 | 1.1 | 5.0 | 13.8 | 24.4 | 38.3 | 17.0 |
| 78.9 to 81.5 | 1.1 | 3.9 | 10.4 | 20.2 | 30.7 | 13.8 |
| 81.5 to 84.2 | 0.5 | 2.1 | 4.8 | 8.7 | 13.9 | 6.3 |
| 84.2 to 86.8 | 0.4 | 1.6 | 4.3 | 7.6 | 11.8 | 5.3 |
| 86.8 to 89.4 | 0.4 | 1.9 | 5.1 | 8.1 | 14.1 | 6.2 |
| 99.9 to 102.6 | 0.1 | 0.9 | 1.8 | 3.8 | 4.4 | 2.1 |
| 102.6 to 105.2 | 0.1 | 0.5 | 0.9 | 2.1 | 2.7 | 1.2 |
| 105.2 to 107.8 | 0.0 | 0.2 | 0.3 | 0.9 | 1.1 | 0.4 |
| 107.8 to 110.4 | 0.1 | 1.3 | 2.3 | 4.9 | 6.3 | 2.8 |
| 110.4 to 113.1 | 0.1 | 1.1 | 2.0 | 4.2 | 5.8 | 2.4 |
| 113.1 to 115.7 | 0.1 | 0.7 | 1.2 | 2.9 | 3.7 | 1.6 |
| 115.7 to 118.3 | 0.1 | 0.5 | 1.0 | 2.1 | 2.7 | 1.2 |
| 118.3 to 121.0 | 0.5 | 2.0 | 4.5 | 9.7 | 12.3 | 5.3 |
| 121.0 to 123.6 | 0.0 | 0.3 | 0.5 | 1.0 | 1.1 | 0.5 |

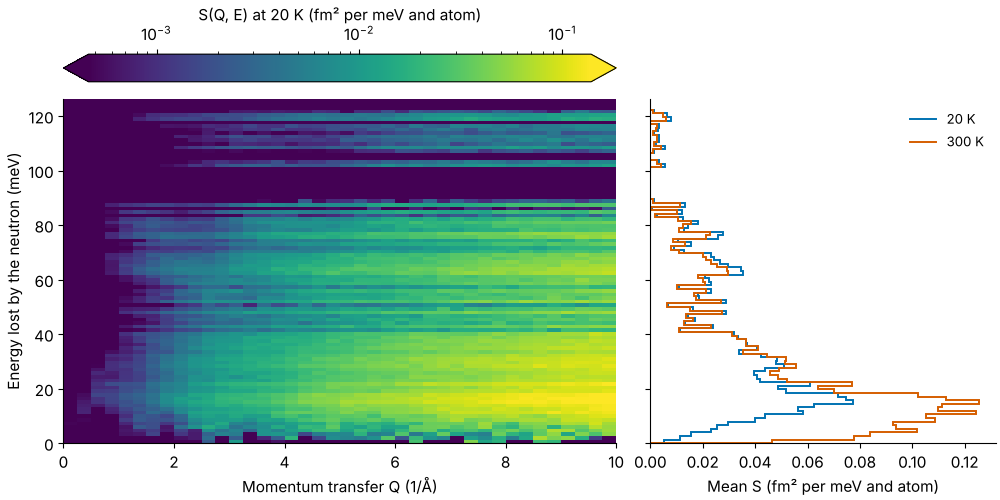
The coherent one-phonon scattering by a powder of S2 at 20 K (left, on a logarithmic scale), and its mean over Q from 2 to 10 1/Å at two temperatures (right). The speckle comes from sampling 100 vectors in each shell of Q.

These are the peaks of the mean spectrum at 20 K. A peak is a bin, 1.31 meV wide, that stands over three combined standard errors above the dip between it and any higher one. The search starts after the first bin that lies wholly above 0.1 THz, and at most the ten highest are listed.

| Energy (meV) | THz | S (fm² per meV and atom) | Standard error of S over ten batches of directions |
| --- | --- | --- | --- |
| 15.1 | 3.66 | 0.0773 | ±0.0010 |
| 21.7 | 5.25 | 0.0609 | ±0.0008 |
| 28.3 | 6.84 | 0.0509 | ±0.0007 |
| 34.8 | 8.43 | 0.0406 | ±0.0004 |
| 42.7 | 10.33 | 0.0240 | ±0.0006 |
| 48.0 | 11.60 | 0.0287 | ±0.0008 |
| 51.9 | 12.56 | 0.0288 | ±0.0005 |
| 55.9 | 13.51 | 0.0233 | ±0.0004 |
| 62.5 | 15.10 | 0.0353 | ±0.0007 |
| 76.9 | 18.60 | 0.0278 | ±0.0004 |

### Limits

The bars cover the sampling alone. Incoherent scattering, absorption, scattering by several phonons and the modes' widths are left out, as is which Q and E an instrument can reach. No separate long-range electric term is added to the phonons, so the splitting of longitudinal from transverse optical modes is missing at Γ and rough near it. The potential has no spins, and magnetic scattering is left out.

## Powder patterns and thermal motion of polymorph S2

DFT here is VASP in r²SCAN+rVV10.

The phonons here are calculated in the learned interatomic potential that was used for the structure search.

A powder pattern is how a laboratory would recognise the phase. The lines' places follow from the cell by Bragg's law, λ = 2d sin θ, and their strengths from the structure factor F = Σ f·exp(−2π² g·U·g)·exp(2πi g·r), summed over the atoms. Here g is the reciprocal vector of length 1/d, r an atom's place, U its tensor of mean square displacements, and f its scattering strength. For X-rays f starts at the atomic number and falls with sin θ/λ, and for neutrons it's a fixed length, which doesn't grow with the atomic number. Both come from standard tables for neutral, natural atoms. The wavelength is set to λ = 1.5406 Å (copper Kα₁) throughout.

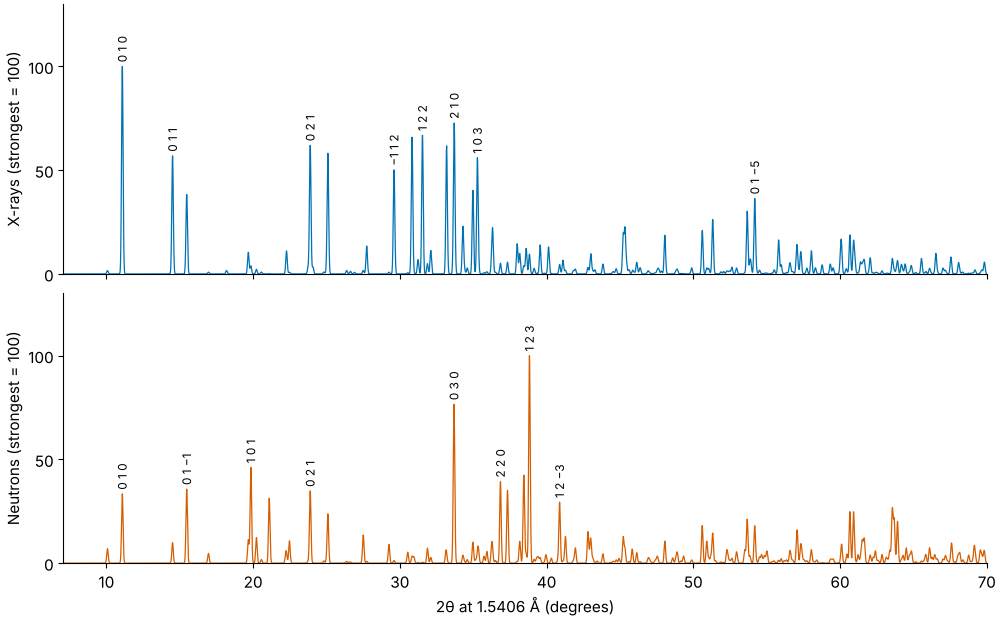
The calculated powder pattern of S2, for X-rays (top) and neutrons (bottom). Lines are given a full width of 0.12°, and some strong peaks are labelled, in the conventional cell of S2, by the reflection that adds the most at their top.

### Polymorph S2

DFT's static cell, in P1, has a = 5.334, b = 8.136 and c = 8.766 Å, with α = 86.4°, β = 89.8° and γ = 77.9°. The thermal strain comes from the learned potential's phonons in twelve strained cells. To first order it is the elastic compliance times Σ E·γ/V, where E is a mode's energy with its zero-point part, γ its Grüneisen tensor and V the volume. At 300 K that gives 0.27%, 0.54% and 0.32% along a, b and c. The cell then has a = 5.349, b = 8.181 and c = 8.794 Å, with α = 86.4°, β = 89.8° and γ = 77.7°, which is 1.1% larger in volume. The fractional coordinates are left as DFT's.

#### Thermal motion

An atom of mass m has U = Σ E·e·e*/(m·ω²), averaged over the mesh's wave vectors and summed over the branches, where E is a mode's energy with its zero-point part and e the atom's part of its eigenvector. These come from the learned potential's harmonic phonons, on a mesh of 12×8×6. A finite mesh misses a little of the longest waves' motion. At 300 K the distinct sites have the following, in Å², with B = 8π²U for the mean.

| Element and Wyckoff letter | x | y | z | Least U | Middle | Greatest | Mean U | B |
| --- | --- | --- | --- | --- | --- | --- | --- | --- |
| O a | 0.6920 | 0.3327 | 0.5158 | 0.0053 | 0.0069 | 0.0087 | 0.0070 | 0.55 |
| O a | 0.9453 | 0.0196 | 0.6716 | 0.0051 | 0.0054 | 0.0092 | 0.0065 | 0.52 |
| O a | 0.4621 | 0.9776 | 0.1805 | 0.0051 | 0.0052 | 0.0117 | 0.0073 | 0.58 |
| O a | 0.8714 | 0.6941 | 0.5343 | 0.0050 | 0.0085 | 0.0135 | 0.0090 | 0.71 |
| O a | 0.1943 | 0.2962 | 0.6752 | 0.0052 | 0.0057 | 0.0087 | 0.0065 | 0.52 |
| O a | 0.3809 | 0.7148 | 0.3658 | 0.0054 | 0.0055 | 0.0079 | 0.0063 | 0.49 |
| O a | 0.9431 | 0.9942 | 0.0094 | 0.0046 | 0.0052 | 0.0091 | 0.0063 | 0.50 |
| O a | 0.4604 | 0.0282 | 0.8561 | 0.0047 | 0.0052 | 0.0089 | 0.0063 | 0.49 |
| O a | 0.9521 | 0.9949 | 0.3529 | 0.0050 | 0.0053 | 0.0131 | 0.0078 | 0.62 |
| O a | 0.4372 | 0.0141 | 0.5142 | 0.0050 | 0.0057 | 0.0126 | 0.0077 | 0.61 |
| O a | 0.1708 | 0.3631 | 0.2904 | 0.0063 | 0.0089 | 0.0162 | 0.0105 | 0.83 |
| O a | 0.4306 | 0.6539 | 0.7481 | 0.0059 | 0.0097 | 0.0179 | 0.0112 | 0.88 |
| O a | 0.7618 | 0.3474 | 0.1750 | 0.0069 | 0.0081 | 0.0188 | 0.0113 | 0.89 |
| O a | 0.0085 | 0.6595 | 0.8535 | 0.0067 | 0.0084 | 0.0161 | 0.0104 | 0.82 |
| O a | 0.7257 | 0.2921 | 0.8341 | 0.0051 | 0.0060 | 0.0074 | 0.0062 | 0.49 |
| O a | 0.1704 | 0.2630 | 0.0394 | 0.0055 | 0.0072 | 0.0129 | 0.0085 | 0.67 |
| O a | 0.3719 | 0.6966 | 0.0184 | 0.0067 | 0.0072 | 0.0180 | 0.0106 | 0.84 |
| O a | 0.8811 | 0.7292 | 0.1970 | 0.0053 | 0.0062 | 0.0078 | 0.0064 | 0.51 |
| S a | 0.2937 | 0.5893 | 0.8877 | 0.0056 | 0.0060 | 0.0065 | 0.0060 | 0.48 |
| S a | 0.0174 | 0.4031 | 0.1373 | 0.0050 | 0.0058 | 0.0087 | 0.0065 | 0.51 |
| Mn a | 0.8222 | 0.4995 | 0.6725 | 0.0058 | 0.0085 | 0.0101 | 0.0082 | 0.64 |
| Mn a | 0.5860 | 0.1738 | 0.0490 | 0.0056 | 0.0068 | 0.0082 | 0.0068 | 0.54 |
| Mn a | 0.7022 | 0.8126 | 0.9800 | 0.0057 | 0.0072 | 0.0085 | 0.0071 | 0.56 |
| Mn a | 0.4927 | 0.4665 | 0.3426 | 0.0061 | 0.0074 | 0.0120 | 0.0085 | 0.67 |
| Mn a | 0.0652 | 0.1830 | 0.4633 | 0.0059 | 0.0064 | 0.0070 | 0.0065 | 0.51 |
| Mn a | 0.1687 | 0.8070 | 0.5778 | 0.0062 | 0.0079 | 0.0097 | 0.0079 | 0.63 |
| Sn a | 0.1601 | 0.8632 | 0.1875 | 0.0035 | 0.0040 | 0.0063 | 0.0046 | 0.36 |
| Sn a | 0.6716 | 0.8530 | 0.3732 | 0.0037 | 0.0041 | 0.0053 | 0.0044 | 0.34 |
| Sn a | 0.5719 | 0.1615 | 0.6637 | 0.0033 | 0.0041 | 0.0057 | 0.0044 | 0.34 |
| Sn a | 0.0806 | 0.1350 | 0.8435 | 0.0033 | 0.0038 | 0.0058 | 0.0043 | 0.34 |

| T (K) | Mean U of O | Mean U of S | Mean U of Mn | Mean U of Sn |
| --- | --- | --- | --- | --- |
| 0 | 0.0033 | 0.0019 | 0.0020 | 0.0010 |
| 100 | 0.0041 | 0.0028 | 0.0031 | 0.0017 |
| 200 | 0.0060 | 0.0044 | 0.0052 | 0.0030 |
| 300 | 0.0081 | 0.0063 | 0.0075 | 0.0044 |
| 400 | 0.0104 | 0.0082 | 0.0099 | 0.0058 |
| 600 | 0.0151 | 0.0120 | 0.0147 | 0.0087 |
| 900 | 0.0222 | 0.0178 | 0.0219 | 0.0129 |

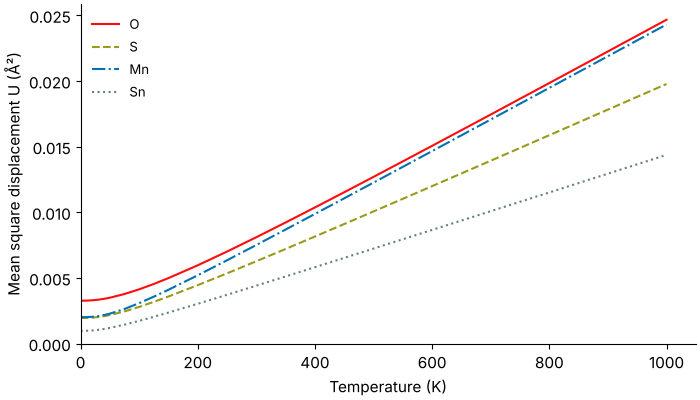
The harmonic mean square displacement along one direction in S2, averaged over directions and over each element's atoms. What remains at 0 K is zero-point motion.

#### The strongest X-ray line, worked through

For 0 1 0, d = 7.9757 Å, so 2θ = 11.08° and sin θ/λ = 0.0627 per Å. Each element's sum is over its atoms in the calculated cell of 30, and holds their phases and thermal factors.

| Element | f (electrons) | Sum, real part | Imaginary part |
| --- | --- | --- | --- |
| O | 7.69 | 1.480 | 0.029 |
| S | 15.21 | −1.664 | 0.040 |
| Mn | 23.91 | −0.374 | 0.152 |
| Sn | 48.38 | 2.440 | 0.044 |

Adding f times each sum gives |F| = 95.4 electrons. The line's strength is |F|² times the number of equivalent reflections, 2, times the Lorentz and polarisation factor (1 + cos²2θ)/(sin²θ·cos θ) = 211.4. Neutrons have the same form without the factor 1 + cos²2θ.

#### Lines

From 2θ = 3.1° to 70°, 264 distinct reflections reach 1% of the strongest for X-rays or for neutrons. These are the 150 strongest. Reflections that overlap are listed apart.

| h k l | d (Å) | 2θ (°) | Equivalents | X-ray F (electrons) | X-ray strength (strongest = 100) | Neutron F (fm) | Neutron strength (strongest = 100) |
| --- | --- | --- | --- | --- | --- | --- | --- |
| 0 0 1 | 8.7753 | 10.07 | 2 | 11.0 | 1.6 | 8.5 | 10.9 |
| 0 1 0 | 7.9757 | 11.08 | 2 | 95.4 | 100.0 | 20.4 | 52.2 |
| 0 1 1 | 6.1004 | 14.51 | 2 | 94.6 | 56.9 | 14.5 | 15.4 |
| 0 1 −1 | 5.7221 | 15.47 | 2 | 82.8 | 38.2 | 29.4 | 55.7 |
| 1 0 0 | 5.2253 | 16.95 | 2 | 13.7 | 0.9 | 11.7 | 7.4 |
| 1 0 −1 | 4.5095 | 19.67 | 2 | 55.3 | 10.4 | 20.8 | 17.5 |
| 1 0 1 | 4.4701 | 19.85 | 2 | 34.0 | 3.9 | 42.6 | 72.1 |
| 0 0 2 | 4.3877 | 20.22 | 2 | 26.5 | 2.3 | 22.5 | 19.3 |
| 1 1 −1 | 4.2077 | 21.10 | 2 | 7.4 | 0.2 | 37.3 | 49.0 |
| 1 −1 0 | 3.9970 | 22.22 | 2 | 7.9 | 0.2 | 13.3 | 5.6 |
| 0 2 0 | 3.9878 | 22.27 | 2 | 64.7 | 11.0 | 12.6 | 5.1 |
| 0 1 2 | 3.9530 | 22.47 | 2 | 17.4 | 0.8 | 23.2 | 16.8 |
| 0 2 1 | 3.7217 | 23.89 | 2 | 165.0 | 61.9 | 44.3 | 54.3 |
| 0 2 −1 | 3.5458 | 25.09 | 2 | 167.8 | 57.7 | 38.1 | 36.6 |
| 1 2 −1 | 3.2405 | 27.50 | 2 | 31.7 | 1.7 | 31.7 | 21.2 |
| 1 1 −2 | 3.2134 | 27.74 | 2 | 90.0 | 13.5 | 8.1 | 1.4 |
| 0 2 2 | 3.0502 | 29.26 | 2 | 24.0 | 0.9 | 27.4 | 14.1 |
| −1 1 2 | 3.0152 | 29.60 | 2 | 186.3 | 50.2 | 10.4 | 2.0 |
| 0 0 3 | 2.9251 | 30.54 | 2 | 21.1 | 0.6 | 21.9 | 8.3 |
| 1 −1 2 | 2.8979 | 30.83 | 2 | 223.0 | 65.8 | 17.2 | 5.1 |
| 1 −2 0 | 2.8867 | 30.95 | 2 | 20.9 | 0.6 | 16.7 | 4.7 |
| 0 2 −2 | 2.8610 | 31.24 | 2 | 73.2 | 6.9 | 5.4 | 0.5 |
| 1 2 2 | 2.8343 | 31.54 | 2 | 230.3 | 66.9 | 6.5 | 0.7 |
| 0 1 3 | 2.8051 | 31.88 | 2 | 63.5 | 5.0 | 26.6 | 11.3 |
| −1 2 1 | 2.7855 | 32.11 | 2 | 96.6 | 11.3 | 16.4 | 4.3 |
| 1 −2 1 | 2.7008 | 33.14 | 2 | 1.1 | 0.0 | 22.8 | 7.7 |
| 1 2 −2 | 2.6975 | 33.18 | 2 | 233.6 | 61.7 | 14.0 | 2.9 |
| 0 3 0 | 2.6586 | 33.69 | 2 | 163.6 | 29.3 | 83.2 | 100.0 |
| 2 1 0 | 2.6563 | 33.71 | 2 | 205.9 | 46.3 | 39.5 | 22.5 |
| 2 0 0 | 2.6127 | 34.29 | 2 | 147.1 | 22.8 | 20.5 | 5.9 |
| 1 0 −3 | 2.5633 | 34.98 | 2 | 199.9 | 40.3 | 34.3 | 15.8 |
| 1 1 3 | 2.5419 | 35.28 | 2 | 161.1 | 25.7 | 4.7 | 0.3 |
| 1 0 3 | 2.5416 | 35.28 | 2 | 169.3 | 28.3 | 19.2 | 4.9 |
| 1 3 1 | 2.5377 | 35.34 | 2 | 60.8 | 3.6 | 25.3 | 8.5 |
| 2 0 −1 | 2.5109 | 35.73 | 2 | 25.4 | 0.6 | 20.1 | 5.2 |
| 2 0 1 | 2.4972 | 35.93 | 2 | 32.4 | 1.0 | 25.4 | 8.3 |
| 1 1 −3 | 2.4756 | 36.26 | 2 | 79.3 | 5.9 | 32.3 | 13.1 |
| −1 2 2 | 2.4713 | 36.32 | 2 | 144.9 | 19.5 | 21.9 | 6.0 |
| 2 2 0 | 2.4370 | 36.85 | 2 | 75.1 | 5.1 | 70.8 | 61.4 |
| −1 1 3 | 2.4066 | 37.33 | 2 | 80.9 | 5.7 | 67.7 | 54.8 |
| 2 2 1 | 2.3664 | 37.99 | 2 | 131.6 | 14.5 | 10.6 | 1.3 |
| 1 −2 2 | 2.3560 | 38.17 | 2 | 109.0 | 9.9 | 37.9 | 16.5 |
| 2 −1 0 | 2.3394 | 38.45 | 2 | 67.7 | 3.8 | 75.5 | 64.6 |
| 2 2 −1 | 2.3302 | 38.61 | 2 | 123.3 | 12.3 | 25.0 | 7.1 |
| 1 2 3 | 2.3176 | 38.83 | 2 | 84.1 | 5.7 | 88.2 | 86.7 |
| 1 −1 3 | 2.3170 | 38.84 | 2 | 70.0 | 3.9 | 79.6 | 70.5 |
| 0 2 −3 | 2.2895 | 39.32 | 2 | 19.7 | 0.3 | 18.4 | 3.7 |
| 2 1 2 | 2.2838 | 39.42 | 2 | 6.9 | 0.0 | 20.1 | 4.4 |
| −2 1 1 | 2.2763 | 39.56 | 2 | 134.9 | 14.0 | 19.5 | 4.1 |
| 2 0 −2 | 2.2547 | 39.95 | 2 | 15.2 | 0.2 | 24.4 | 6.3 |
| 2 −1 1 | 2.2450 | 40.13 | 2 | 132.2 | 13.0 | 2.2 | 0.1 |
| 2 0 2 | 2.2351 | 40.32 | 2 | 18.2 | 0.2 | 19.0 | 3.7 |
| 1 2 −3 | 2.2055 | 40.89 | 2 | 79.9 | 4.6 | 67.2 | 45.8 |
| 0 0 4 | 2.1938 | 41.11 | 2 | 97.1 | 6.7 | 12.6 | 1.6 |
| 1 3 −2 | 2.1851 | 41.28 | 2 | 49.8 | 1.7 | 44.2 | 19.5 |
| −1 3 1 | 2.1522 | 41.95 | 2 | 45.3 | 1.4 | 22.9 | 5.1 |
| 0 1 4 | 2.1509 | 41.97 | 2 | 38.0 | 1.0 | 26.4 | 6.8 |
| −1 2 3 | 2.1102 | 42.82 | 2 | 69.5 | 3.1 | 50.2 | 23.6 |
| 2 2 −2 | 2.1038 | 42.96 | 2 | 23.2 | 0.3 | 24.1 | 5.4 |
| 2 3 0 | 2.1012 | 43.01 | 2 | 122.0 | 9.5 | 40.9 | 15.5 |
| 1 −3 1 | 2.0953 | 43.14 | 2 | 48.7 | 1.5 | 20.2 | 3.8 |
| 2 3 1 | 2.0635 | 43.84 | 2 | 88.4 | 4.8 | 27.8 | 6.9 |
| −1 3 2 | 2.0043 | 45.20 | 2 | 33.5 | 0.6 | 26.5 | 6.0 |
| 1 3 3 | 2.0039 | 45.21 | 2 | 136.6 | 10.6 | 18.8 | 3.0 |
| 1 −2 3 | 2.0032 | 45.23 | 2 | 115.0 | 7.5 | 36.0 | 11.0 |
| 2 −2 0 | 1.9985 | 45.34 | 2 | 193.5 | 21.2 | 35.4 | 10.6 |
| 0 4 0 | 1.9939 | 45.45 | 2 | 89.9 | 4.6 | 2.6 | 0.1 |
| 1 1 −4 | 1.9785 | 45.83 | 2 | 9.0 | 0.0 | 32.5 | 8.8 |
| −2 2 1 | 1.9656 | 46.14 | 2 | 101.4 | 5.6 | 31.0 | 7.9 |
| 1 2 4 | 1.9110 | 47.54 | 2 | 62.1 | 2.0 | 25.4 | 5.0 |
| 1 3 −3 | 1.8917 | 48.06 | 2 | 181.4 | 16.3 | 35.4 | 9.6 |
| 1 −1 4 | 1.8917 | 48.06 | 2 | 68.2 | 2.3 | 30.2 | 7.0 |
| 2 3 −2 | 1.8643 | 48.81 | 2 | 51.4 | 1.3 | 22.4 | 3.7 |
| 0 4 2 | 1.8608 | 48.91 | 2 | 66.9 | 2.1 | 32.4 | 7.8 |
| 2 2 −3 | 1.8453 | 49.34 | 2 | 9.8 | 0.0 | 23.6 | 4.1 |
| 2 −1 3 | 1.8027 | 50.59 | 2 | 10.6 | 0.0 | 32.3 | 7.3 |
| −1 3 3 | 1.8021 | 50.61 | 2 | 217.4 | 20.8 | 55.1 | 21.3 |
| −1 2 4 | 1.7921 | 50.91 | 2 | 73.2 | 2.3 | 36.2 | 9.1 |
| 2 −2 2 | 1.7920 | 50.92 | 2 | 34.5 | 0.5 | 32.4 | 7.3 |
| 1 4 −2 | 1.7877 | 51.05 | 2 | 77.3 | 2.6 | 23.5 | 3.8 |
| 3 1 0 | 1.7829 | 51.20 | 2 | 25.0 | 0.3 | 27.5 | 5.2 |
| 2 4 0 | 1.7788 | 51.32 | 2 | 247.6 | 26.2 | 57.2 | 22.4 |
| 3 1 1 | 1.7486 | 52.27 | 2 | 42.1 | 0.7 | 27.5 | 5.0 |
| 0 3 4 | 1.7481 | 52.29 | 2 | 37.7 | 0.6 | 25.5 | 4.3 |
| 1 3 4 | 1.7281 | 52.94 | 2 | 80.4 | 2.6 | 32.6 | 6.9 |
| 3 0 −1 | 1.7117 | 53.49 | 2 | 24.6 | 0.2 | 28.0 | 5.0 |
| 3 2 1 | 1.7109 | 53.52 | 2 | 23.7 | 0.2 | 29.0 | 5.4 |
| 1 4 3 | 1.7067 | 53.66 | 2 | 191.2 | 14.1 | 56.4 | 20.3 |
| 1 −3 3 | 1.7061 | 53.68 | 2 | 206.6 | 16.5 | 42.4 | 11.5 |
| 2 1 4 | 1.7010 | 53.86 | 2 | 109.4 | 4.6 | 28.2 | 5.0 |
| 0 4 3 | 1.6991 | 53.92 | 2 | 104.4 | 4.2 | 6.8 | 0.3 |
| 2 −3 0 | 1.6916 | 54.18 | 2 | 194.9 | 14.3 | 54.8 | 18.8 |
| 0 1 −5 | 1.6914 | 54.18 | 2 | 223.1 | 18.8 | 35.7 | 8.0 |
| 1 −4 1 | 1.6905 | 54.21 | 2 | 98.8 | 3.7 | 15.1 | 1.4 |
| 2 1 −4 | 1.6823 | 54.50 | 2 | 60.4 | 1.4 | 25.4 | 4.0 |
| 2 4 2 | 1.6783 | 54.64 | 2 | 20.2 | 0.2 | 31.0 | 6.0 |
| 1 0 −5 | 1.6688 | 54.98 | 2 | 33.3 | 0.4 | 26.6 | 4.3 |
| 1 1 5 | 1.6673 | 55.03 | 2 | 15.1 | 0.1 | 31.6 | 6.1 |
| 0 2 5 | 1.6458 | 55.81 | 2 | 211.2 | 15.7 | 15.3 | 1.4 |
| 0 3 −4 | 1.6412 | 55.99 | 2 | 112.4 | 4.4 | 23.8 | 3.4 |
| 3 2 2 | 1.6260 | 56.55 | 2 | 95.5 | 3.1 | 25.3 | 3.7 |
| 3 0 2 | 1.6134 | 57.04 | 2 | 156.7 | 8.2 | 39.5 | 9.0 |
| 1 4 −3 | 1.6122 | 57.08 | 2 | 149.2 | 7.5 | 56.4 | 18.4 |
| 3 2 −2 | 1.6061 | 57.32 | 2 | 168.0 | 9.4 | 41.9 | 10.1 |
| −2 3 2 | 1.6040 | 57.40 | 2 | 40.7 | 0.5 | 32.6 | 6.1 |
| 1 −4 2 | 1.5878 | 58.04 | 2 | 165.9 | 8.9 | 35.9 | 7.3 |
| 0 2 −5 | 1.5696 | 58.78 | 2 | 118.0 | 4.4 | 7.3 | 0.3 |
| 1 5 2 | 1.5563 | 59.33 | 2 | 124.2 | 4.7 | 19.7 | 2.1 |
| −3 1 2 | 1.5398 | 60.03 | 2 | 160.3 | 7.7 | 15.6 | 1.3 |
| 3 3 2 | 1.5386 | 60.08 | 2 | 161.7 | 7.8 | 12.7 | 0.9 |
| −1 4 3 | 1.5381 | 60.11 | 2 | 120.6 | 4.3 | 49.4 | 13.1 |
| 1 4 4 | 1.5298 | 60.47 | 2 | 48.5 | 0.7 | 34.7 | 6.4 |
| 3 1 3 | 1.5252 | 60.67 | 2 | 247.8 | 18.0 | 84.4 | 37.5 |
| 3 1 −3 | 1.5196 | 60.92 | 2 | 229.6 | 15.3 | 85.5 | 38.3 |
| 3 −1 2 | 1.5174 | 61.01 | 2 | 139.4 | 5.6 | 22.6 | 2.7 |
| 2 5 0 | 1.5127 | 61.22 | 2 | 40.7 | 0.5 | 34.9 | 6.3 |
| 3 3 −2 | 1.5089 | 61.39 | 2 | 129.5 | 4.8 | 23.8 | 2.9 |
| 3 2 3 | 1.5062 | 61.52 | 2 | 103.9 | 3.1 | 45.4 | 10.6 |
| 2 5 1 | 1.5046 | 61.59 | 2 | 102.7 | 3.0 | 33.1 | 5.6 |
| 3 0 −3 | 1.5032 | 61.65 | 2 | 136.7 | 5.3 | 55.5 | 15.8 |
| 1 5 −2 | 1.4943 | 62.06 | 2 | 161.5 | 7.3 | 32.7 | 5.4 |
| 3 0 3 | 1.4900 | 62.26 | 2 | 45.1 | 0.6 | 29.4 | 4.4 |
| 2 4 −3 | 1.4869 | 62.41 | 2 | 25.7 | 0.2 | 42.1 | 8.9 |
| 2 5 −1 | 1.4771 | 62.86 | 2 | 51.7 | 0.7 | 29.1 | 4.2 |
| 1 −2 5 | 1.4662 | 63.39 | 2 | 16.2 | 0.1 | 34.7 | 5.9 |
| 2 0 −5 | 1.4636 | 63.51 | 2 | 9.7 | 0.0 | 28.7 | 4.1 |
| 0 0 6 | 1.4626 | 63.56 | 2 | 167.2 | 7.4 | 87.5 | 37.7 |
| 1 5 3 | 1.4601 | 63.68 | 2 | 68.6 | 1.2 | 67.6 | 22.4 |
| 1 −4 3 | 1.4597 | 63.70 | 2 | 44.7 | 0.5 | 45.5 | 10.1 |
| 3 −2 1 | 1.4556 | 63.90 | 2 | 50.3 | 0.7 | 39.8 | 7.7 |
| 0 1 6 | 1.4552 | 63.92 | 2 | 115.0 | 3.5 | 69.4 | 23.5 |
| 3 4 −1 | 1.4476 | 64.30 | 2 | 54.8 | 0.8 | 33.7 | 5.5 |
| 2 2 5 | 1.4448 | 64.44 | 2 | 136.4 | 4.8 | 11.3 | 0.6 |
| 2 −4 0 | 1.4434 | 64.51 | 2 | 22.9 | 0.1 | 47.8 | 11.0 |
| −2 4 1 | 1.4362 | 64.87 | 2 | 97.9 | 2.4 | 38.6 | 7.1 |
| −2 1 5 | 1.4230 | 65.55 | 2 | 166.3 | 6.8 | 12.9 | 0.8 |
| 2 −4 1 | 1.4125 | 66.10 | 2 | 93.7 | 2.1 | 46.6 | 10.1 |
| −1 4 4 | 1.4061 | 66.44 | 2 | 28.8 | 0.2 | 34.2 | 5.4 |
| 2 2 −5 | 1.4044 | 66.53 | 2 | 197.8 | 9.4 | 14.5 | 1.0 |
| 2 −1 5 | 1.3856 | 67.55 | 2 | 185.4 | 8.0 | 13.7 | 0.8 |
| 1 5 −3 | 1.3848 | 67.60 | 2 | 29.8 | 0.2 | 54.8 | 13.5 |
| 1 2 6 | 1.3774 | 68.01 | 2 | 3.2 | 0.0 | 28.7 | 3.7 |
| 2 3 5 | 1.3763 | 68.07 | 2 | 150.5 | 5.2 | 27.5 | 3.4 |
| 3 2 4 | 1.3745 | 68.17 | 2 | 28.9 | 0.2 | 30.8 | 4.2 |
| 0 5 −3 | 1.3641 | 68.76 | 2 | 29.7 | 0.2 | 30.9 | 4.2 |
| 3 0 4 | 1.3575 | 69.14 | 2 | 42.3 | 0.4 | 52.0 | 11.8 |
| 1 −1 6 | 1.3562 | 69.22 | 2 | 22.5 | 0.1 | 31.5 | 4.3 |
| 3 2 −4 | 1.3506 | 69.55 | 2 | 40.7 | 0.4 | 45.7 | 9.1 |
| 2 4 −4 | 1.3488 | 69.66 | 2 | 92.2 | 1.8 | 35.5 | 5.5 |
| 1 −5 2 | 1.3459 | 69.83 | 2 | 115.1 | 2.9 | 37.7 | 6.1 |

### Limits

Texture, absorption, anomalous scattering and diffuse scattering are left out. The neutron pattern is the nuclei's alone, with no magnetic lines. No separate long-range electric term is added to the phonons, so the splitting of longitudinal from transverse optical modes is missing at Γ and rough near it. Fluorescence from Mn would raise the background at this wavelength (copper Kα₁).

## Local structure and the atoms' vibrations of polymorph S2

The phonons here are calculated in the learned interatomic potential that was used for the structure search.

Total scattering and X-ray absorption fine structure see distances between atoms, blurred by vibration. Neighbours tend to move together, so the blur is less than their separate motions would give. For two atoms joined by the unit vector d, the mean square relative displacement is σ² = d·U₁·d + d·U₂·d − 2⟨(d·u₁)(d·u₂)⟩, where U is an atom's own mean square displacement and the last term is summed over all the phonons with their phases.

### Polymorph S2

The phonons are the learned potential's, from a supercell of 3360 atoms and a mesh of 12×8×6 wave vectors. Distances are those of its static structure, with no thermal expansion.

#### Near contacts

Each row is a set of contacts that symmetry makes equal, in the first shell of its two elements. Two elements are listed if their shortest distance is within 1.25 times the larger of their nearest-neighbour distances. A shell ends at the widest gap in their distances that begins within 1.35 times the shortest. σ² is in Å². The last column is the share of the two atoms' separate motion at 300 K that their moving together removes.

| Pair | Length (Å) | In the primitive cell | σ² at 20 K | σ² at 100 K | σ² at 200 K | σ² at 300 K | σ² at 450 K | σ² at 600 K | Correlation |
| --- | --- | --- | --- | --- | --- | --- | --- | --- | --- |
| S–O | 1.527 | 1 | 0.0017 | 0.0017 | 0.0017 | 0.0018 | 0.0020 | 0.0022 | 86% |
| S–O | 1.536 | 1 | 0.0017 | 0.0017 | 0.0018 | 0.0018 | 0.0020 | 0.0022 | 85% |
| S–O | 1.544 | 1 | 0.0018 | 0.0018 | 0.0018 | 0.0019 | 0.0020 | 0.0023 | 89% |
| S–O | 1.547 | 1 | 0.0018 | 0.0018 | 0.0018 | 0.0019 | 0.0020 | 0.0023 | 87% |
| S–O | 1.549 | 1 | 0.0018 | 0.0018 | 0.0018 | 0.0019 | 0.0021 | 0.0024 | 82% |
| S–O | 1.578 | 1 | 0.0020 | 0.0020 | 0.0020 | 0.0021 | 0.0024 | 0.0028 | 84% |
| Mn–O | 1.990 | 1 | 0.0026 | 0.0027 | 0.0030 | 0.0035 | 0.0045 | 0.0057 | 72% |
| Mn–O | 2.012 | 1 | 0.0027 | 0.0028 | 0.0032 | 0.0038 | 0.0049 | 0.0062 | 67% |
| Mn–O | 2.013 | 1 | 0.0028 | 0.0028 | 0.0032 | 0.0037 | 0.0048 | 0.0061 | 70% |
| Mn–O | 2.049 | 1 | 0.0032 | 0.0033 | 0.0038 | 0.0045 | 0.0060 | 0.0076 | 74% |
| Mn–O | 2.063 | 1 | 0.0028 | 0.0030 | 0.0035 | 0.0043 | 0.0056 | 0.0071 | 62% |
| Mn–O | 2.104 | 1 | 0.0031 | 0.0033 | 0.0040 | 0.0049 | 0.0066 | 0.0085 | 58% |
| Mn–O | 2.131 | 1 | 0.0035 | 0.0038 | 0.0047 | 0.0061 | 0.0083 | 0.0107 | 64% |
| Mn–O | 2.138 | 1 | 0.0038 | 0.0040 | 0.0048 | 0.0061 | 0.0083 | 0.0107 | 58% |
| Mn–O | 2.143 | 1 | 0.0035 | 0.0038 | 0.0049 | 0.0063 | 0.0087 | 0.0112 | 49% |
| Mn–O | 2.163 | 1 | 0.0040 | 0.0041 | 0.0051 | 0.0065 | 0.0089 | 0.0114 | 54% |
| Mn–O | 2.180 | 1 | 0.0039 | 0.0042 | 0.0052 | 0.0067 | 0.0091 | 0.0118 | 50% |
| Mn–O | 2.184 | 1 | 0.0036 | 0.0040 | 0.0052 | 0.0067 | 0.0093 | 0.0120 | 44% |
| Mn–O | 2.184 | 1 | 0.0040 | 0.0045 | 0.0059 | 0.0078 | 0.0109 | 0.0142 | 54% |
| Mn–O | 2.185 | 1 | 0.0037 | 0.0040 | 0.0050 | 0.0064 | 0.0087 | 0.0112 | 51% |
| Mn–O | 2.185 | 1 | 0.0037 | 0.0040 | 0.0050 | 0.0064 | 0.0087 | 0.0113 | 51% |
| Mn–O | 2.186 | 1 | 0.0041 | 0.0044 | 0.0059 | 0.0077 | 0.0108 | 0.0140 | 50% |
| Mn–O | 2.189 | 1 | 0.0040 | 0.0042 | 0.0054 | 0.0069 | 0.0096 | 0.0123 | 54% |
| Mn–O | 2.192 | 1 | 0.0042 | 0.0045 | 0.0058 | 0.0075 | 0.0105 | 0.0136 | 56% |
| Mn–O | 2.197 | 1 | 0.0045 | 0.0048 | 0.0062 | 0.0081 | 0.0112 | 0.0146 | 51% |
| Mn–O | 2.199 | 1 | 0.0042 | 0.0044 | 0.0057 | 0.0074 | 0.0102 | 0.0132 | 53% |
| Mn–O | 2.202 | 1 | 0.0041 | 0.0045 | 0.0059 | 0.0077 | 0.0108 | 0.0140 | 50% |
| Mn–O | 2.207 | 1 | 0.0041 | 0.0045 | 0.0059 | 0.0077 | 0.0108 | 0.0140 | 42% |
| Mn–O | 2.245 | 1 | 0.0046 | 0.0051 | 0.0069 | 0.0092 | 0.0129 | 0.0168 | 35% |
| Mn–O | 2.252 | 1 | 0.0046 | 0.0050 | 0.0066 | 0.0087 | 0.0122 | 0.0158 | 41% |
| Mn–O | 2.278 | 1 | 0.0050 | 0.0055 | 0.0074 | 0.0099 | 0.0140 | 0.0183 | 32% |
| Mn–O | 2.286 | 1 | 0.0047 | 0.0053 | 0.0073 | 0.0097 | 0.0137 | 0.0179 | 28% |
| Mn–O | 2.287 | 1 | 0.0051 | 0.0056 | 0.0077 | 0.0103 | 0.0146 | 0.0191 | 32% |
| Mn–O | 2.312 | 1 | 0.0051 | 0.0061 | 0.0089 | 0.0123 | 0.0176 | 0.0230 | 32% |
| Mn–O | 2.317 | 1 | 0.0047 | 0.0059 | 0.0088 | 0.0121 | 0.0173 | 0.0226 | 18% |
| Mn–O | 2.343 | 1 | 0.0056 | 0.0064 | 0.0090 | 0.0123 | 0.0176 | 0.0231 | 21% |
| Mn–O | 2.423 | 1 | 0.0059 | 0.0075 | 0.0116 | 0.0162 | 0.0235 | 0.0309 | 8% |
| Mn–O | 2.426 | 1 | 0.0069 | 0.0088 | 0.0137 | 0.0193 | 0.0281 | 0.0370 | −1% |
| Mn–O | 2.466 | 1 | 0.0066 | 0.0089 | 0.0140 | 0.0198 | 0.0289 | 0.0381 | 0% |
| Mn–O | 2.483 | 1 | 0.0074 | 0.0096 | 0.0151 | 0.0214 | 0.0313 | 0.0413 | −3% |
| Sn–O | 1.990 | 1 | 0.0020 | 0.0020 | 0.0022 | 0.0024 | 0.0030 | 0.0036 | 76% |
| Sn–O | 2.003 | 1 | 0.0022 | 0.0022 | 0.0023 | 0.0026 | 0.0033 | 0.0040 | 76% |
| Sn–O | 2.007 | 1 | 0.0021 | 0.0022 | 0.0023 | 0.0026 | 0.0033 | 0.0040 | 73% |
| Sn–O | 2.015 | 1 | 0.0020 | 0.0021 | 0.0022 | 0.0026 | 0.0032 | 0.0039 | 70% |
| Sn–O | 2.018 | 1 | 0.0021 | 0.0022 | 0.0023 | 0.0026 | 0.0033 | 0.0040 | 68% |
| Sn–O | 2.023 | 1 | 0.0022 | 0.0022 | 0.0024 | 0.0027 | 0.0033 | 0.0041 | 73% |
| Sn–O | 2.028 | 1 | 0.0022 | 0.0022 | 0.0024 | 0.0027 | 0.0034 | 0.0042 | 73% |
| Sn–O | 2.032 | 1 | 0.0023 | 0.0023 | 0.0025 | 0.0028 | 0.0036 | 0.0044 | 72% |
| Sn–O | 2.035 | 1 | 0.0023 | 0.0023 | 0.0025 | 0.0028 | 0.0035 | 0.0044 | 69% |
| Sn–O | 2.039 | 1 | 0.0022 | 0.0022 | 0.0024 | 0.0028 | 0.0035 | 0.0043 | 68% |
| Sn–O | 2.050 | 1 | 0.0023 | 0.0024 | 0.0026 | 0.0031 | 0.0039 | 0.0049 | 70% |
| Sn–O | 2.065 | 1 | 0.0023 | 0.0024 | 0.0026 | 0.0031 | 0.0039 | 0.0049 | 67% |
| Sn–O | 2.068 | 1 | 0.0024 | 0.0025 | 0.0027 | 0.0032 | 0.0041 | 0.0051 | 65% |
| Sn–O | 2.070 | 1 | 0.0024 | 0.0024 | 0.0027 | 0.0032 | 0.0042 | 0.0052 | 66% |
| Sn–O | 2.073 | 1 | 0.0025 | 0.0025 | 0.0028 | 0.0033 | 0.0043 | 0.0054 | 64% |
| Sn–O | 2.075 | 1 | 0.0025 | 0.0025 | 0.0028 | 0.0033 | 0.0042 | 0.0053 | 66% |
| Sn–O | 2.076 | 1 | 0.0026 | 0.0026 | 0.0029 | 0.0034 | 0.0045 | 0.0056 | 65% |
| Sn–O | 2.086 | 1 | 0.0025 | 0.0026 | 0.0029 | 0.0034 | 0.0044 | 0.0055 | 64% |
| Sn–O | 2.087 | 1 | 0.0025 | 0.0026 | 0.0028 | 0.0033 | 0.0043 | 0.0054 | 65% |
| Sn–O | 2.103 | 1 | 0.0027 | 0.0027 | 0.0031 | 0.0038 | 0.0049 | 0.0062 | 61% |
| Sn–O | 2.107 | 1 | 0.0026 | 0.0027 | 0.0031 | 0.0038 | 0.0050 | 0.0063 | 60% |
| Sn–O | 2.137 | 1 | 0.0030 | 0.0031 | 0.0036 | 0.0045 | 0.0060 | 0.0076 | 58% |
| Sn–O | 2.163 | 1 | 0.0028 | 0.0029 | 0.0037 | 0.0046 | 0.0063 | 0.0080 | 57% |
| Sn–O | 2.209 | 1 | 0.0032 | 0.0035 | 0.0045 | 0.0059 | 0.0081 | 0.0105 | 50% |

Where a shell is narrow, a measurement sees its thermal σ² and the static variance of its lengths added together. By kind, and split at any gap of over 0.2 Å, these are:

| Pair | Contacts in the primitive cell | Mean length (Å) | Static variance (Å²) | Thermal σ² at 20 K (Å²) | At 300 K | Range of lengths (Å) | Range of σ² at 300 K |
| --- | --- | --- | --- | --- | --- | --- | --- |
| S–O | 6 | 1.547 | 0.0002 | 0.0018 | 0.0019 | 1.527 to 1.578 | 0.0018 to 0.0021 |
| Mn–O | 34 | 2.212 | 0.0147 | 0.0043 | 0.0088 | 1.990 to 2.483 | 0.0035 to 0.0214 |
| Sn–O | 24 | 2.065 | 0.0026 | 0.0024 | 0.0033 | 1.990 to 2.209 | 0.0024 to 0.0059 |

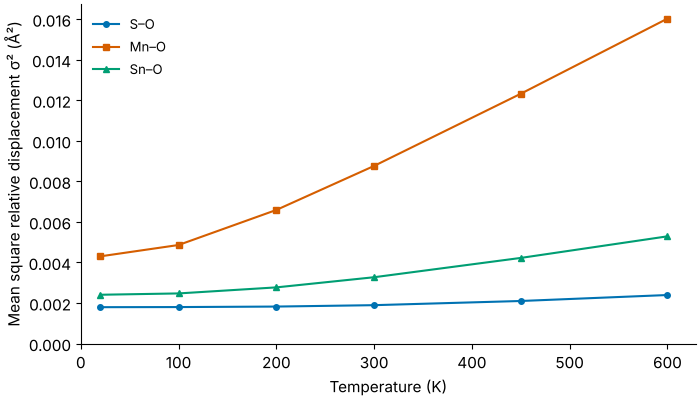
The mean σ² of each kind of near contact in S2. A stiff bond has a small value that rises slowly.

#### Pair distribution

Every pair within 13.5 Å adds a Gaussian of variance σ² at its distance. With ρᵢⱼ(r) the pairs of two elements per Å and per atom, each counted from both of its atoms, ρ the atoms per Å³ and w an element's weight, G(r) = Σ wᵢ·wⱼ·ρᵢⱼ(r)/(⟨w⟩²·r) − 4πr·ρ. Here ρ = 1/12.347. For X-rays w is taken as the atomic number, and for neutrons it is the natural element's scattering length in pymatgen's table. That length is negative for Mn, whose pairs with the other elements give negative peaks. At 300 K, in 1/Å²:

| r (Å) | X-rays | neutrons |
| --- | --- | --- |
| 1.20 | −1.22 | −1.22 |
| 1.30 | −1.32 | −1.32 |
| 1.40 | −1.42 | −1.41 |
| 1.50 | −0.94 | 0.13 |
| 1.60 | −1.18 | −0.37 |
| 1.70 | −1.72 | −1.72 |
| 1.80 | −1.83 | −1.84 |
| 1.90 | −1.48 | −1.61 |
| 2.00 | 3.27 | 4.76 |
| 2.10 | 3.69 | 2.44 |
| 2.20 | 0.65 | −4.97 |
| 2.30 | −0.96 | −4.47 |
| 2.40 | −1.70 | −1.71 |
| 2.50 | −2.15 | −1.73 |
| 2.60 | −2.39 | −1.61 |
| 2.70 | −2.32 | 0.96 |
| 2.80 | −2.24 | 2.51 |
| 2.90 | −2.00 | 3.73 |
| 3.00 | −0.31 | 5.03 |
| 3.10 | 4.66 | 4.46 |
| 3.20 | 2.57 | 0.51 |
| 3.30 | 1.89 | −1.29 |
| 3.40 | 1.41 | −0.93 |
| 3.50 | 1.61 | −0.03 |
| 3.60 | 3.63 | 0.59 |
| 3.70 | 2.62 | −0.72 |
| 3.80 | 1.10 | −2.98 |
| 3.90 | 0.36 | −3.60 |
| 4.00 | −0.85 | −2.46 |
| 4.10 | −1.54 | −0.90 |
| 4.20 | −1.79 | −0.73 |
| 4.30 | −1.60 | −1.33 |
| 4.40 | −1.54 | −1.78 |
| 4.50 | −1.74 | −1.77 |
| 4.60 | −1.48 | −1.04 |
| 4.70 | −0.45 | 0.04 |
| 4.80 | 0.02 | −0.11 |
| 4.90 | −0.84 | −0.26 |
| 5.00 | −1.61 | 1.57 |
| 5.10 | −2.06 | 2.85 |
| 5.20 | −1.37 | 3.02 |
| 5.30 | 1.71 | 3.91 |
| 5.40 | 1.57 | 3.10 |
| 5.50 | 1.39 | 1.93 |
| 5.60 | 2.04 | 0.98 |
| 5.70 | 1.71 | 0.40 |
| 5.80 | −0.32 | −0.01 |
| 5.90 | −1.13 | −0.31 |
| 6.00 | −1.25 | −0.29 |
| 6.10 | −0.93 | −0.63 |
| 6.20 | 0.12 | −1.37 |
| 6.30 | 1.18 | −1.58 |
| 6.40 | 2.67 | −0.95 |
| 6.50 | 2.34 | −1.11 |
| 6.60 | 0.09 | −1.88 |
| 6.70 | −1.44 | −1.68 |
| 6.80 | −1.39 | −1.39 |
| 6.90 | −0.71 | −1.03 |
| 7.00 | −0.94 | −0.77 |
| 7.10 | −0.98 | −0.42 |
| 7.20 | −0.79 | −0.14 |
| 7.30 | −0.97 | −0.52 |
| 7.40 | −0.65 | −0.53 |
| 7.50 | 0.36 | 0.38 |
| 7.60 | 1.33 | 1.91 |
| 7.70 | 0.14 | 2.66 |
| 7.80 | −2.22 | 1.65 |
| 7.90 | −2.76 | 0.58 |
| 8.00 | −0.92 | 1.01 |

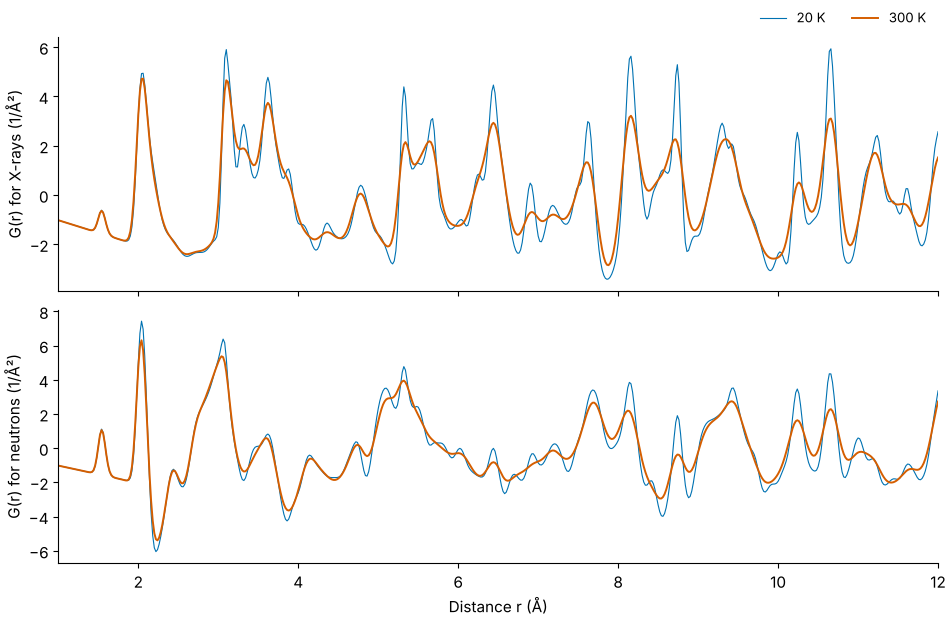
The reduced pair distribution function of S2 at 20 and 300 K, weighted for X-rays and for neutrons. The peaks' widths come from harmonic vibration alone, with no instrument's blur.

#### Kinetic energies and isotopes

An atom's kinetic energy K is half of its share of every mode's energy, and its mean force constant is its mass times its mean square angular frequency. K exceeds the classical 3kT/2 by an amount that, when hot, goes as the force constant over the mass, so among one element's sites the stiffest draws the heavy isotopes most. Modes too soft to count elsewhere are given their classical energy here. For a nominal isotope one unit heavier than the element's mean mass m, whether or not it has one, ln β = (K/kT − 3/2)/(m + 1), to first order in the mass. For the first site below at 300 K that is (53.425/25.852 − 1.5)/(16.00 + 1) = 33.33×10⁻³. Between two phases at equilibrium the difference of their 1000 ln β is the vibrational part of the fractionation, per thousand. In the heaviest elements the nucleus's size matters more.

| Element | Atoms | Nearest neighbour (Å) | K at 20 K (meV) | K at 300 K | K at 600 K | Force constant (N/m) | 1000 ln β at 300 K | At 600 K |
| --- | --- | --- | --- | --- | --- | --- | --- | --- |
| O | 1 | 1.990 | 40.963 | 53.425 | 85.449 | 206 | 33.33 | 8.98 |
| O | 1 | 2.023 | 42.998 | 54.838 | 86.254 | 227 | 36.54 | 9.90 |
| O | 1 | 2.007 | 41.666 | 54.101 | 85.844 | 217 | 34.87 | 9.43 |
| O | 1 | 1.990 | 39.732 | 53.406 | 85.508 | 208 | 33.29 | 9.05 |
| O | 1 | 2.073 | 39.524 | 52.286 | 84.766 | 187 | 30.74 | 8.20 |
| O | 1 | 2.013 | 42.588 | 54.157 | 85.818 | 215 | 35.00 | 9.40 |
| O | 1 | 2.015 | 44.494 | 55.863 | 86.880 | 245 | 38.88 | 10.61 |
| O | 1 | 2.018 | 42.457 | 54.323 | 85.944 | 219 | 35.37 | 9.54 |
| O | 1 | 2.028 | 42.130 | 54.689 | 86.207 | 227 | 36.21 | 9.84 |
| O | 1 | 2.050 | 39.163 | 52.566 | 84.981 | 194 | 31.37 | 8.45 |
| O | 1 | 1.547 | 42.285 | 56.605 | 87.717 | 272 | 40.57 | 11.56 |
| O | 1 | 1.536 | 41.552 | 56.443 | 87.689 | 273 | 40.20 | 11.53 |
| O | 1 | 1.544 | 41.305 | 56.071 | 87.411 | 264 | 39.35 | 11.21 |
| O | 1 | 1.527 | 41.404 | 56.441 | 87.748 | 275 | 40.19 | 11.60 |
| O | 1 | 2.035 | 40.984 | 53.061 | 85.192 | 199 | 32.50 | 8.69 |
| O | 1 | 1.549 | 44.340 | 57.594 | 88.275 | 287 | 42.82 | 12.20 |
| O | 1 | 1.578 | 40.543 | 55.031 | 86.665 | 242 | 36.98 | 10.36 |
| O | 1 | 2.003 | 43.751 | 54.923 | 86.250 | 227 | 36.74 | 9.89 |
| S | 1 | 1.527 | 46.969 | 60.560 | 90.213 | 686 | 25.49 | 7.40 |
| S | 1 | 1.544 | 46.762 | 60.314 | 90.027 | 675 | 25.20 | 7.30 |
| Mn | 1 | 2.012 | 16.190 | 41.490 | 78.951 | 123 | 1.88 | 0.48 |
| Mn | 1 | 2.143 | 17.624 | 41.795 | 79.099 | 136 | 2.09 | 0.53 |
| Mn | 1 | 2.138 | 17.530 | 41.818 | 79.113 | 137 | 2.10 | 0.54 |
| Mn | 1 | 1.990 | 17.702 | 42.197 | 79.330 | 157 | 2.36 | 0.61 |
| Mn | 1 | 2.063 | 18.408 | 42.065 | 79.240 | 148 | 2.27 | 0.58 |
| Mn | 1 | 2.049 | 17.304 | 41.854 | 79.137 | 139 | 2.13 | 0.55 |
| Sn | 1 | 2.003 | 19.718 | 43.257 | 79.909 | 451 | 1.45 | 0.38 |
| Sn | 1 | 1.990 | 19.907 | 43.189 | 79.861 | 441 | 1.43 | 0.37 |
| Sn | 1 | 2.032 | 19.655 | 43.065 | 79.790 | 427 | 1.39 | 0.36 |
| Sn | 1 | 2.015 | 20.185 | 43.428 | 80.000 | 469 | 1.50 | 0.39 |

### Limits

The motion is harmonic, so the peaks are symmetric. These values have no error bar of their own. The potential has no spins, so magnetic order, its heat capacity and its coupling to the lattice are left out. No separate long-range electric term is added to the phonons, so the splitting of longitudinal from transverse optical modes is missing at Γ and rough near it.

## Optical properties of Mn3Sn2SO9 in polymorph S2

It is one ordered structure, in space group P1.

#### Set-up

The cell has 30 atoms, and these vectors in Å, which fix the axes x, y and z and all fractional coordinates: a₁ = (5.3345, -0.0078, 0.0004); a₂ = (1.7223, 7.9519, 0.0183); a₃ = (0.0354, 0.5294, 8.7497). The ground state is that of r²SCAN+rVV10 in VASP, at 600 eV on a 3×2×2 mesh, with 266 valence electrons. A Hubbard U − J of 1.7 eV on the d shell of Mn is added, as calculated in VASP for this composition, chosen within the range tried to match HSE06's moment, and the structure is kept as it was relaxed, without a U and with the relaxation's own spins. The spins are in the lowest collinear order that was found for a cell of 30 atoms, with opposed sublattices.

```
       N       E                     dE             d eps       ncg     rms          rms(c)
DAV:   1     0.895714708346E+04    0.89571E+04   -0.85846E+04  9328   0.954E+03
DAV:   2     0.373342722702E+04   -0.52237E+04   -0.46357E+04  7720   0.266E+03
DAV:   3     0.853158208662E+03   -0.28803E+04   -0.27496E+04  8760   0.120E+03
DAV:   4    -0.696744339509E+02   -0.92283E+03   -0.85982E+03  9664   0.780E+02
DAV:   5    -0.356932571474E+03   -0.28726E+03   -0.26893E+03  9976   0.604E+02
DAV:   6    -0.444798124346E+03   -0.87866E+02   -0.84287E+02 10240   0.381E+02    0.576E+01
DAV:   7    -0.359236444759E+03    0.85562E+02   -0.29460E+02 10024   0.252E+02    0.372E+01
DAV:   8    -0.359161314564E+03    0.75130E-01   -0.94531E+01 10240   0.144E+02    0.260E+01
DAV:   9    -0.360611748655E+03   -0.14504E+01   -0.62809E+01 10240   0.131E+02    0.152E+01
DAV:  10    -0.362046123916E+03   -0.14344E+01   -0.24331E+01 10072   0.107E+02    0.124E+01
DAV:  11    -0.362944631074E+03   -0.89851E+00   -0.61576E+00 10112   0.340E+01    0.382E+00
DAV:  12    -0.363043015360E+03   -0.98384E-01   -0.27073E+00  9984   0.251E+01    0.443E+00
DAV:  13    -0.363135261878E+03   -0.92247E-01   -0.91011E-01 10240   0.121E+01    0.446E+00
DAV:  14    -0.363136540932E+03   -0.12791E-02   -0.29413E-01 10240   0.617E+00    0.282E+00
DAV:  15    -0.363137897749E+03   -0.13568E-02   -0.21610E-01  9984   0.628E+00    0.152E+00
DAV:  16    -0.363149355277E+03   -0.11458E-01   -0.10302E-01 10192   0.383E+00    0.750E-01
DAV:  17    -0.363146022513E+03    0.33328E-02   -0.31580E-02  9616   0.337E+00    0.510E-01
DAV:  18    -0.363145406724E+03    0.61579E-03   -0.26977E-02 10240   0.145E+00    0.211E-01
DAV:  19    -0.363146115544E+03   -0.70882E-03   -0.70819E-03  8864   0.119E+00    0.124E-01
DAV:  20    -0.363146507994E+03   -0.39245E-03   -0.32243E-03  9976   0.673E-01    0.792E-02
DAV:  21    -0.363146666256E+03   -0.15826E-03   -0.14233E-03  8952   0.580E-01    0.964E-02
DAV:  22    -0.363146761514E+03   -0.95258E-04   -0.72993E-04  8664   0.318E-01    0.469E-02
DAV:  23    -0.363146771612E+03   -0.10098E-04   -0.31345E-04  5512   0.213E-01    0.344E-02
DAV:  24    -0.363146797043E+03   -0.25431E-04   -0.16427E-04  5144   0.117E-01    0.105E-02
DAV:  25    -0.363146816148E+03   -0.19106E-04   -0.80594E-05  4744   0.906E-02    0.536E-03
DAV:  26    -0.363146819409E+03   -0.32601E-05   -0.40235E-05  4480   0.624E-02
   1 F= -.36314682E+03 E0= -.36314682E+03  d E =-.449737E-13  mag=    -0.0000
```

Its density was then held while many empty bands were found on other meshes. ε₂ is the sum of the squared dipoles of all the vertical transitions at each energy, broadened by Gaussians of 0.1 eV, since tetrahedra need too much memory in so large a cell. This treats electrons and holes as independent, so it has no excitons, no local fields and no transitions that need a phonon. These are the optical run's main settings.

```
ENCUT = 600
NBANDS = 250
ISMEAR = 0
SIGMA = 0.1
ISPIN = 2
LDAU = True
LDAUL = -1 -1 2 -1
LDAUU = 0.0 0.0 1.7 0.0
METAGGA = R2SCAN
LUSE_VDW = True
BPARAM = 11.95
CPARAM = 0.0093
ICHARG = 11
LOPTICS = True
OMEGAMAX = 120
NEDOS = 12001
CSHIFT = 1e-06
```

#### Convergence

Both meshes are moved off Γ by half a step, along each axis that has more than one point. A point that lies right on a light band's edge gives that edge too much weight, and here the edge is at Γ.

On the 4×2×2 mesh VASP's real part begins with the static tensor:

```
  frequency dependent      REAL DIELECTRIC FUNCTION (independent particle, no local field effects) density-density
     E(ev)        X           Y           Z
    0.000000    3.928363    3.644259    3.747613
```

On the 5×3×3 mesh VASP's real part begins with the static tensor:

```
  frequency dependent      REAL DIELECTRIC FUNCTION (independent particle, no local field effects) density-density
     E(ev)        X           Y           Z
    0.000000    3.929583    3.647836    3.756317
```

| Mesh | Distinct points | Bands | Complete to (eV) | Least direct gap (eV) | ε₁(0) along x | Along y | Along z | Mean |
| --- | --- | --- | --- | --- | --- | --- | --- | --- |
| 4×2×2 | 8 | 256 | 23.96 | 2.481 | 3.928 | 3.644 | 3.747 | 3.773 |
| 5×3×3 | 23 | 256 | 23.95 | 2.261 | 3.929 | 3.648 | 3.756 | 3.778 |

A run is complete up to its top band's lowest level, measured from the valence top. VASP rounds the number of bands up to suit its processors, so two meshes can have unlike numbers. The finer mesh is the one used from here on. As a check, the static limit was also summed directly from the dipoles at the mesh's points, as ε = 1 + (8π e²/V) Σ w r²/ΔE, where r² is the squared dipole as a mean over x, y and z, with e² = 14.400 eV Å, V = 371.22 Å³ and w each point's weight with its spins. That gives 3.778, against 3.778 from VASP. Up to 21 eV, where both runs are complete, this sum is 3.624 on the coarser mesh and 3.628 on the finer. The table shows how this sum and the oscillator strengths build up with the transitions' energy.

| Up to (eV) | ε₁(0) so far | Electrons' worth of strength |
| --- | --- | --- |
| 3 | 1.016 | 0.03 |
| 4 | 1.117 | 0.38 |
| 5 | 1.302 | 1.41 |
| 6 | 1.562 | 3.54 |
| 7 | 1.843 | 6.75 |
| 8 | 2.134 | 11.15 |
| 9 | 2.394 | 16.22 |
| 10 | 2.622 | 21.74 |
| 12 | 2.938 | 31.93 |
| 14 | 3.181 | 42.91 |
| 16 | 3.374 | 54.64 |
| 18 | 3.519 | 65.82 |
| 20 | 3.599 | 73.45 |
| 22 | 3.652 | 79.79 |
| 24 | 3.688 | 84.89 |
| 26 | 3.713 | 88.97 |
| 28 | 3.726 | 91.55 |
| 30 | 3.734 | 93.30 |
| all | 3.778 | 116.46 |

A complete set of bands would give about the cell's 266 electrons, so 150 are missing, all in transitions above 23.95 eV. One electron's strength at the energy ΔE adds (4π e² ħ²/mV)/ΔE² = 3.71 eV²/ΔE² to the static permittivity. So the permittivity here is too low, by at most 150 × 3.71/23.95² = 0.97, and by less as far as those transitions lie higher.

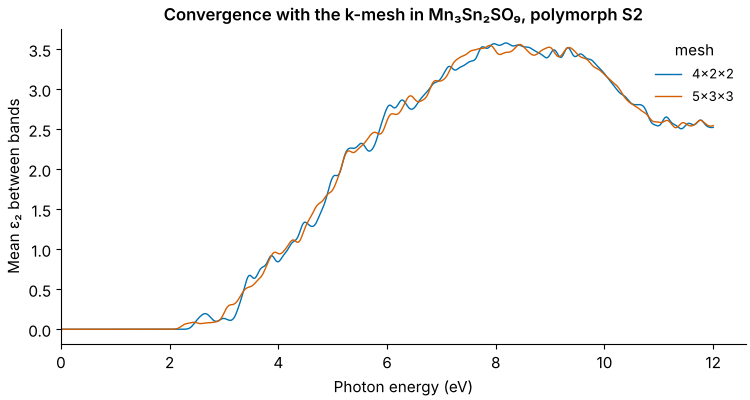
The mean ε₂ of transitions between bands on each k-mesh, as calculated, with no shift and no further smoothing.

#### The gap

The band edges were sought on the finer mesh and in a further run at the held density, at Γ and at the points where the band edges lay without a U. These are VASP's levels in eV round the gap, where the edges and the least direct gap lie.

```
 spin component 1
 k-point     2 :       0.5000    0.0000   -0.5000
  band No.  band energies     occupation
    132       5.1433      1.00000
    133       5.4020      1.00000
    134       8.8846      0.00000
    135       9.2068      0.00000
 spin component 2
 k-point     3 :       0.0000    0.0000    0.0000
  band No.  band energies     occupation
    132       5.0260      1.00000
    133       5.2264      1.00000
    134       7.3683      0.00000
    135       8.9088      0.00000
 spin component 1
 k-point     3 :       0.0000    0.0000    0.0000
  band No.  band energies     occupation
    132       5.2017      1.00000
    133       5.3715      1.00000
    134       7.3771      0.00000
    135       8.8271      0.00000
```

So r²SCAN+rVV10+U has the valence top at (0.5, 0, -0.5), spin 1 and the conduction bottom at Γ, spin 2, and its gap is 7.3683 − 5.4020 = 1.966 eV. The least direct gap is 2.006 eV, at Γ, spin 1.

A semilocal functional tends to make gaps too narrow, so the levels were calculated again in the hybrid HSE06, with no U. A gap needs fewer k-points than a spectrum does. It was run at 500 eV on a 3×2×2 mesh, with the points where the band edges lay without a U added at no weight where the mesh lacks them. r²SCAN+U was run first with the same settings and no rVV10, to give the starting orbitals and a gap to compare with.

```
 spin component 1
 k-point     1 :       0.0000    0.0000    0.0000
  band No.  band energies     occupation
    132       5.2130      1.00000
    133       5.3824      1.00000
    134       7.4308      0.00000
    135       8.8665      0.00000
 k-point     2 :       0.3333    0.0000    0.0000
  band No.  band energies     occupation
    132       5.1324      1.00000
    133       5.4038      1.00000
    134       8.4897      0.00000
    135       8.9875      0.00000
 k-point     3 :       0.0000    0.5000    0.0000
  band No.  band energies     occupation
    132       5.2615      1.00000
    133       5.3617      1.00000
    134       7.7614      0.00000
    135       8.6755      0.00000
 k-point     4 :       0.3333    0.5000    0.0000
  band No.  band energies     occupation
    132       5.2497      1.00000
    133       5.3279      1.00000
    134       8.6156      0.00000
    135       9.0196      0.00000
 k-point     5 :       0.0000    0.0000    0.5000
  band No.  band energies     occupation
    132       5.2223      1.00000
    133       5.3918      1.00000
    134       8.0436      0.00000
    135       8.4271      0.00000
 k-point     6 :       0.3333    0.0000    0.5000
  band No.  band energies     occupation
    132       5.1718      1.00000
    133       5.4176      1.00000
    134       8.7464      0.00000
    135       8.9963      0.00000
 k-point     7 :       0.0000    0.5000    0.5000
  band No.  band energies     occupation
    132       5.2567      1.00000
    133       5.3366      1.00000
    134       8.3204      0.00000
    135       8.5924      0.00000
 k-point     8 :       0.3333    0.5000    0.5000
  band No.  band energies     occupation
    132       5.2290      1.00000
    133       5.3033      1.00000
    134       8.8713      0.00000
    135       9.0822      0.00000
 k-point     9 :       0.5000    0.0000   -0.5000
  band No.  band energies     occupation
    132       5.1539      1.00000
    133       5.4133      1.00000
    134       8.9298      0.00000
    135       9.2437      0.00000
 spin component 2
 k-point     1 :       0.0000    0.0000    0.0000
  band No.  band energies     occupation
    132       5.0373      1.00000
    133       5.2383      1.00000
    134       7.4224      0.00000
    135       8.9479      0.00000
 k-point     2 :       0.3333    0.0000    0.0000
  band No.  band energies     occupation
    132       4.9539      1.00000
    133       5.1979      1.00000
    134       8.3998      0.00000
    135       8.9796      0.00000
 k-point     3 :       0.0000    0.5000    0.0000
  band No.  band energies     occupation
    132       5.0049      1.00000
    133       5.2381      1.00000
    134       7.7731      0.00000
    135       8.6082      0.00000
 k-point     4 :       0.3333    0.5000    0.0000
  band No.  band energies     occupation
    132       4.9594      1.00000
    133       5.1556      1.00000
    134       8.6123      0.00000
    135       8.8831      0.00000
 k-point     5 :       0.0000    0.0000    0.5000
  band No.  band energies     occupation
    132       5.0641      1.00000
    133       5.2386      1.00000
    134       8.0128      0.00000
    135       8.4941      0.00000
 k-point     6 :       0.3333    0.0000    0.5000
  band No.  band energies     occupation
    132       4.9530      1.00000
    133       5.2085      1.00000
    134       8.6569      0.00000
    135       8.9521      0.00000
 k-point     7 :       0.0000    0.5000    0.5000
  band No.  band energies     occupation
    132       5.0336      1.00000
    133       5.2271      1.00000
    134       8.3319      0.00000
    135       8.5013      0.00000
 k-point     8 :       0.3333    0.5000    0.5000
  band No.  band energies     occupation
    132       4.9594      1.00000
    133       5.1673      1.00000
    134       8.8252      0.00000
    135       9.0384      0.00000
 k-point     9 :       0.5000    0.0000   -0.5000
  band No.  band energies     occupation
    132       4.9325      1.00000
    133       5.1963      1.00000
    134       8.8489      0.00000
    135       9.1472      0.00000
```

Its gap is 7.4224 − 5.4176 = 2.005 eV, and its least direct gap among these few points 2.048 eV. The hybrid then took these settings and cycles.

```
ENCUT = 500
NBANDS = 152
ISPIN = 2
GGA = PE
LHFCALC = True
HFSCREEN = 0.20787
PRECFOCK = Fast
```

```
       N       E                     dE             d eps       ncg     rms          rms(c)
DAV:   1    -0.288644854735E+03   -0.28864E+03   -0.35535E+00  9560   0.229E+01    0.123E+00
DAV:   2    -0.288709632528E+03   -0.64778E-01   -0.48776E-01 10944   0.725E+00    0.791E-01
DAV:   3    -0.288714327708E+03   -0.46952E-02   -0.72660E-02 10944   0.322E+00    0.648E-01
DAV:   4    -0.288715000240E+03   -0.67253E-03   -0.23525E-02  8288   0.192E+00    0.455E-01
DAV:   5    -0.288715705456E+03   -0.70522E-03   -0.99876E-03  7624   0.121E+00    0.333E-01
DAV:   6    -0.288715932387E+03   -0.22693E-03   -0.27767E-03  5112   0.871E-01    0.245E-01
DAV:   7    -0.288716000326E+03   -0.67940E-04   -0.12371E-03  4088   0.592E-01
   1 F= -.28871600E+03 E0= -.28871600E+03  d E =-.156223E-56  mag=    -0.0000
```

These are its levels at every point that was run.

```
 spin component 1
 k-point     1 :       0.0000    0.0000    0.0000
  band No.  band energies     occupation
    132       4.4140      1.00000
    133       4.5829      1.00000
    134       7.6444      0.00000
    135       9.1968      0.00000
 k-point     2 :       0.3333    0.0000    0.0000
  band No.  band energies     occupation
    132       4.3251      1.00000
    133       4.6091      1.00000
    134       8.7638      0.00000
    135       9.3309      0.00000
 k-point     3 :       0.0000    0.5000    0.0000
  band No.  band energies     occupation
    132       4.4625      1.00000
    133       4.5658      1.00000
    134       7.9995      0.00000
    135       8.9616      0.00000
 k-point     4 :       0.3333    0.5000    0.0000
  band No.  band energies     occupation
    132       4.4466      1.00000
    133       4.5372      1.00000
    134       8.9068      0.00000
    135       9.3482      0.00000
 k-point     5 :       0.0000    0.0000    0.5000
  band No.  band energies     occupation
    132       4.4248      1.00000
    133       4.5948      1.00000
    134       8.2933      0.00000
    135       8.7086      0.00000
 k-point     6 :       0.3333    0.0000    0.5000
  band No.  band energies     occupation
    132       4.3686      1.00000
    133       4.6277      1.00000
    134       9.0506      0.00000
    135       9.3223      0.00000
 k-point     7 :       0.0000    0.5000    0.5000
  band No.  band energies     occupation
    132       4.4621      1.00000
    133       4.5340      1.00000
    134       8.5974      0.00000
    135       8.8695      0.00000
 k-point     8 :       0.3333    0.5000    0.5000
  band No.  band energies     occupation
    132       4.4213      1.00000
    133       4.5077      1.00000
    134       9.1846      0.00000
    135       9.4347      0.00000
 k-point     9 :       0.5000    0.0000   -0.5000
  band No.  band energies     occupation
    132       4.3500      1.00000
    133       4.6239      1.00000
    134       9.2740      0.00000
    135       9.5830      0.00000
 spin component 2
 k-point     1 :       0.0000    0.0000    0.0000
  band No.  band energies     occupation
    132       4.2309      1.00000
    133       4.4292      1.00000
    134       7.6377      0.00000
    135       9.2723      0.00000
 k-point     2 :       0.3333    0.0000    0.0000
  band No.  band energies     occupation
    132       4.1428      1.00000
    133       4.3910      1.00000
    134       8.6849      0.00000
    135       9.3265      0.00000
 k-point     3 :       0.0000    0.5000    0.0000
  band No.  band energies     occupation
    132       4.1870      1.00000
    133       4.4308      1.00000
    134       8.0071      0.00000
    135       8.9118      0.00000
 k-point     4 :       0.3333    0.5000    0.0000
  band No.  band energies     occupation
    132       4.1460      1.00000
    133       4.3481      1.00000
    134       8.9027      0.00000
    135       9.2395      0.00000
 k-point     5 :       0.0000    0.0000    0.5000
  band No.  band energies     occupation
    132       4.2664      1.00000
    133       4.4296      1.00000
    134       8.2651      0.00000
    135       8.7679      0.00000
 k-point     6 :       0.3333    0.0000    0.5000
  band No.  band energies     occupation
    132       4.1336      1.00000
    133       4.4022      1.00000
    134       8.9687      0.00000
    135       9.2814      0.00000
 k-point     7 :       0.0000    0.5000    0.5000
  band No.  band energies     occupation
    132       4.2247      1.00000
    133       4.4186      1.00000
    134       8.6048      0.00000
    135       8.7768      0.00000
 k-point     8 :       0.3333    0.5000    0.5000
  band No.  band energies     occupation
    132       4.1412      1.00000
    133       4.3591      1.00000
    134       9.1605      0.00000
    135       9.3872      0.00000
 k-point     9 :       0.5000    0.0000   -0.5000
  band No.  band energies     occupation
    132       4.1114      1.00000
    133       4.3905      1.00000
    134       9.2075      0.00000
    135       9.4877      0.00000
```

The valence top lies at (0.333, 0, 0.5) in spin 1 and the conduction bottom at Γ in spin 2, so the gap is 7.6377 − 4.6277 = 3.010 eV. Among these points the least direct gap is 3.062 eV, at Γ. At the same settings the hybrid thus changes the gap by +1.005 eV. Those settings, with no rVV10, a lower cutoff and fewer points, take the gap from r²SCAN+rVV10+U's 1.966 to 2.005 eV, which no error bar here covers. Against the gap of the spectrum's own bands, HSE06's lies 3.0100 − 1.9663 = 1.0437 eV higher. Moving all their empty levels up by that puts their least direct gap at 2.006 + 1.044 = 3.05 eV.

These are the gaps within each spin, from the levels of those two runs.

| Spin | r²SCAN+U (eV) | HSE06 (eV) | Change |
| --- | --- | --- | --- |
| 1 | 2.013 | 3.017 | +1.004 |
| 2 | 2.184 | 3.207 | +1.023 |

For an error bar both were run again on a 2×2×1 mesh. First r²SCAN+U, then HSE06:

```
 spin component 1
 k-point     5 :       0.5000    0.0000   -0.5000
  band No.  band energies     occupation
    132       5.1586      1.00000
    133       5.4172      1.00000
    134       8.9273      0.00000
    135       9.2406      0.00000
 spin component 2
 k-point     1 :       0.0000    0.0000    0.0000
  band No.  band energies     occupation
    132       5.0383      1.00000
    133       5.2445      1.00000
    134       7.4288      0.00000
    135       8.9542      0.00000
```

```
 spin component 1
 k-point     5 :       0.5000    0.0000   -0.5000
  band No.  band energies     occupation
    132       4.3620      1.00000
    133       4.6354      1.00000
    134       9.2702      0.00000
    135       9.5825      0.00000
 spin component 2
 k-point     1 :       0.0000    0.0000    0.0000
  band No.  band energies     occupation
    132       4.2290      1.00000
    133       4.4313      1.00000
    134       7.6597      0.00000
    135       9.2846      0.00000
```

Here the gaps are 7.4288 − 5.4172 = 2.012 eV and 7.6597 − 4.6354 = 3.024 eV, so the hybrid's change is +1.013 eV. HSE06's gaps on the two meshes differ by |3.0100 − 3.0243| = 0.0143 eV.

Spin–orbit coupling was left out, since without a U no p, d or f shell of arsenic or a heavier element makes up 5% of either band edge.

#### Which transitions are allowed

A transition's oscillator strength along an axis is f = ΔE |r|² / (ħ²/2m), with r the dipole between its two states, read from VASP's file WAVEDER. It is added up over degenerate levels, for one spin. ħ²/2m is 3.810 eV Å². Here and below, physical constants are CODATA's. V1 is the highest filled band and C1 the lowest empty one. Here a transition counts as allowed if f reaches 0.05 along some axis, as forbidden if it stays under 0.001, and as weak in between. These are the lowest at the points of the further run, among those from at most the 11 highest filled bands to at most the 7 lowest empty ones, with r²SCAN+rVV10+U's own energies.

At (-0.1, 0.167, 0.167):

| ΔE (eV) | Spin | From | To | r² along x, y, z (Å²) | f along x | f along y | f along z | Kind |
| --- | --- | --- | --- | --- | --- | --- | --- | --- |
| 2.261 | 1 | V1 (Mn d 59% and O p 36%) | C1 (O p 30%, Sn s 27% and O s 26%) | 0.0276, 0.1190, 0.0237 | 0.0164 | 0.0706 | 0.0140 | allowed |
| 2.441 | 2 | V1 (Mn d 58% and O p 37%) | C1 (O p 32%, Sn s 27% and O s 25%) | 0.0055, 0.0449, 0.0274 | 0.0035 | 0.0288 | 0.0176 | weak |
| 2.476 | 1 | V2 (Mn d 61% and O p 34%) | C1 (O p 30%, Sn s 27% and O s 26%) | 0.0922, 0.0233, 0.0240 | 0.0599 | 0.0152 | 0.0156 | allowed |
| 2.658 | 2 | V2 (Mn d 56% and O p 40%) | C1 (O p 32%, Sn s 27% and O s 25%) | 0.0057, 0.0169, 0.0019 | 0.0040 | 0.0118 | 0.0013 | weak |
| 2.812 | 1 | V3 (Mn d 59% and O p 36%) | C1 (O p 30%, Sn s 27% and O s 26%) | 0.0397, 0.0369, 0.0012 | 0.0293 | 0.0273 | 0.0009 | weak |
| 3.038 | 2 | V3 (Mn d 57% and O p 38%) | C1 (O p 32%, Sn s 27% and O s 25%) | 0.0025, 0.1308, 0.0080 | 0.0020 | 0.1043 | 0.0064 | allowed |
| 3.039 | 1 | V4 (Mn d 60% and O p 34%) | C1 (O p 30%, Sn s 27% and O s 26%) | 0.0160, 0.0127, 0.0327 | 0.0128 | 0.0101 | 0.0261 | weak |
| 3.199 | 1 | V5 (Mn d 64% and O p 32%) | C1 (O p 30%, Sn s 27% and O s 26%) | 0.0723, 0.0204, 0.0137 | 0.0607 | 0.0171 | 0.0115 | allowed |
| 3.223 | 2 | V4 (Mn d 53% and O p 41%) | C1 (O p 32%, Sn s 27% and O s 25%) | 0.0349, 0.0095, 0.0354 | 0.0295 | 0.0080 | 0.0299 | weak |
| 3.329 | 1 | V6 (Mn d 55% and O p 41%) | C1 (O p 30%, Sn s 27% and O s 26%) | 0.0119, 0.0043, 0.0129 | 0.0104 | 0.0037 | 0.0112 | weak |
| 3.367 | 2 | V5 (Mn d 53% and O p 42%) | C1 (O p 32%, Sn s 27% and O s 25%) | 0.0344, 0.0079, 0.0814 | 0.0304 | 0.0070 | 0.0719 | allowed |
| 3.379 | 1 | V7 (Mn d 51% and O p 46%) | C1 (O p 30%, Sn s 27% and O s 26%) | 0.0333, 0.0194, 0.0082 | 0.0296 | 0.0172 | 0.0073 | weak |

At (0.5, 0, -0.5):

| ΔE (eV) | Spin | From | To | r² along x, y, z (Å²) | f along x | f along y | f along z | Kind |
| --- | --- | --- | --- | --- | --- | --- | --- | --- |
| 3.483 | 1 | V1 (Mn d 59% and O p 36%) | C1 (Mn d 38%, O p 28% and S p 11%) | 0.0014, 0.0011, 0.0007 | 0.0013 | 0.0010 | 0.0007 | weak |
| 3.614 | 2 | V1 (Mn d 59% and O p 36%) | C1 (O p 36%, Mn d 24%, S p 13% and O s 11%) | 0.0109, 0.0169, 0.0141 | 0.0104 | 0.0160 | 0.0133 | weak |
| 3.741 | 1 | V2 (Mn d 60% and O p 34%) | C1 (Mn d 38%, O p 28% and S p 11%) | 0.0008, 0.0425, 0.0013 | 0.0008 | 0.0417 | 0.0013 | weak |
| 3.805 | 1 | V1 (Mn d 59% and O p 36%) | C2 (Mn d 40%, O p 26% and Sn s 18%) | 0.0001, 0.0605, 0.0183 | 0.0001 | 0.0604 | 0.0183 | allowed |
| 3.876 | 2 | V2 (Mn d 56% and O p 39%) | C1 (O p 36%, Mn d 24%, S p 13% and O s 11%) | 0.0105, 0.0545, 0.0000 | 0.0106 | 0.0555 | 0.0000 | allowed |
| 3.896 | 1 | V1 (Mn d 59% and O p 36%) | C3 (Mn d 59%, O p 17% and Sn s 14%) | 0.0013, 0.0023, 0.0008 | 0.0013 | 0.0024 | 0.0008 | weak |
| 3.928 | 2 | V1 (Mn d 59% and O p 36%) | C2 (Mn d 41%, O p 23% and Sn s 20%) | 0.0005, 0.0081, 0.0009 | 0.0005 | 0.0084 | 0.0009 | weak |
| 3.990 | 1 | V1 (Mn d 59% and O p 36%) | C4 (Mn d 37%, O p 29% and Sn s 18%) | 0.0061, 0.0078, 0.0026 | 0.0064 | 0.0082 | 0.0027 | weak |
| 4.061 | 1 | V3 (Mn d 61% and O p 34%) | C1 (Mn d 38%, O p 28% and S p 11%) | 0.0318, 0.0002, 0.0513 | 0.0339 | 0.0002 | 0.0547 | allowed |
| 4.063 | 1 | V2 (Mn d 60% and O p 34%) | C2 (Mn d 40%, O p 26% and Sn s 18%) | 0.0024, 0.0093, 0.0136 | 0.0026 | 0.0100 | 0.0145 | weak |
| 4.066 | 2 | V1 (Mn d 59% and O p 36%) | C3 (O p 36%, Sn s 24%, Mn d 22% and O s 10%) | 0.0062, 0.1620, 0.0130 | 0.0066 | 0.1728 | 0.0139 | allowed |
| 4.082 | 1 | V1 (Mn d 59% and O p 36%) | C5 (Mn d 44%, O p 25% and Sn s 14%) | 0.0169, 0.0001, 0.0056 | 0.0181 | 0.0001 | 0.0060 | weak |

At Γ:

| ΔE (eV) | Spin | From | To | r² along x, y, z (Å²) | f along x | f along y | f along z | Kind |
| --- | --- | --- | --- | --- | --- | --- | --- | --- |
| 2.006 | 1 | V1 (Mn d 60% and O p 35%) | C1 (O s 28%, Sn s 28% and O p 26%) | 0.0307, 0.0739, 0.0055 | 0.0162 | 0.0389 | 0.0029 | weak |
| 2.142 | 2 | V1 (Mn d 59% and O p 36%) | C1 (O s 28%, Sn s 27% and O p 26%) | 0.0034, 0.0518, 0.0037 | 0.0019 | 0.0291 | 0.0021 | weak |
| 2.175 | 1 | V2 (Mn d 61% and O p 34%) | C1 (O s 28%, Sn s 28% and O p 26%) | 0.0102, 0.0496, 0.0380 | 0.0058 | 0.0283 | 0.0217 | weak |
| 2.342 | 2 | V2 (Mn d 54% and O p 41%) | C1 (O s 28%, Sn s 27% and O p 26%) | 0.0027, 0.0057, 0.0038 | 0.0017 | 0.0035 | 0.0023 | weak |
| 2.559 | 1 | V3 (Mn d 62% and O p 34%) | C1 (O s 28%, Sn s 28% and O p 26%) | 0.0014, 0.0223, 0.0030 | 0.0010 | 0.0149 | 0.0020 | weak |
| 2.745 | 1 | V4 (Mn d 59% and O p 35%) | C1 (O s 28%, Sn s 28% and O p 26%) | 0.0185, 0.0138, 0.0211 | 0.0133 | 0.0100 | 0.0152 | weak |
| 2.771 | 2 | V3 (Mn d 59% and O p 36%) | C1 (O s 28%, Sn s 27% and O p 26%) | 0.0006, 0.1415, 0.0295 | 0.0004 | 0.1029 | 0.0215 | allowed |
| 2.901 | 1 | V5 (Mn d 65% and O p 31%) | C1 (O s 28%, Sn s 28% and O p 26%) | 0.0651, 0.0085, 0.0153 | 0.0495 | 0.0065 | 0.0117 | weak |
| 2.919 | 2 | V4 (Mn d 55% and O p 40%) | C1 (O s 28%, Sn s 27% and O p 26%) | 0.0073, 0.0403, 0.0047 | 0.0056 | 0.0308 | 0.0036 | weak |
| 3.036 | 1 | V6 (Mn d 49% and O p 47%) | C1 (O s 28%, Sn s 28% and O p 26%) | 0.0078, 0.0172, 0.0570 | 0.0062 | 0.0137 | 0.0454 | weak |
| 3.096 | 2 | V5 (Mn d 52% and O p 43%) | C1 (O s 28%, Sn s 27% and O p 26%) | 0.0066, 0.0315, 0.1033 | 0.0054 | 0.0256 | 0.0839 | allowed |
| 3.100 | 1 | V7 (Mn d 56% and O p 40%) | C1 (O s 28%, Sn s 28% and O p 26%) | 0.0438, 0.0147, 0.0076 | 0.0357 | 0.0120 | 0.0062 | weak |

The lowest transition, at Γ, goes from Mn d 60% and O p 35% to O s 28%, Sn s 28% and O p 26%. It is weak, with f = 0.039 along y. The lowest allowed one at the points listed lies 0.255 eV higher, at (-0.1, 0.167, 0.167).

#### The spectrum

These are rows of VASP's imaginary part, every 0.1 eV and then every 0.5, on the 5×3×3 mesh, from just under the gap, before any shift.

```
  frequency dependent IMAGINARY DIELECTRIC FUNCTION (independent particle, no local field effects) density-density
     E(ev)      X         Y         Z
    1.800000    0.000000    0.000000    0.000000
    1.900000    0.000000    0.000000    0.000000
    2.000000    0.000016    0.000077    0.000018
    2.100000    0.001119    0.005487    0.001282
    2.200000    0.012186    0.061074    0.013986
    2.300000    0.038027    0.135424    0.032504
    2.400000    0.090636    0.117333    0.045743
    2.500000    0.101784    0.067096    0.065042
    2.600000    0.062233    0.050494    0.098308
    2.700000    0.076292    0.087352    0.078168
    2.800000    0.107912    0.111957    0.043043
    2.900000    0.124620    0.152616    0.041629
    3.000000    0.171308    0.321376    0.118920
    3.100000    0.264173    0.432612    0.212104
    3.200000    0.317898    0.388745    0.255543
    3.300000    0.463205    0.373095    0.393593
    3.400000    0.660726    0.450841    0.413528
    3.500000    0.640425    0.580986    0.415128
    3.600000    0.590128    0.673047    0.527280
    3.700000    0.645389    0.824731    0.515916
    3.800000    0.775221    1.152466    0.555871
    3.900000    0.814310    1.340234    0.679981
    4.000000    0.840506    1.208483    0.782573
    4.100000    0.926827    1.169918    0.831445
    4.200000    0.975014    1.277015    0.961601
    4.300000    0.977409    1.334712    1.035529
    4.400000    1.075219    1.319651    0.936197
    4.500000    1.318450    1.443776    1.083533
    4.600000    1.459333    1.530525    1.242942
    4.700000    1.633347    1.603218    1.372136
    4.800000    1.785707    1.576262    1.428174
    4.900000    1.838794    1.663928    1.550590
    5.000000    1.810201    1.791688    1.631518
    5.100000    2.116859    1.789981    1.819494
    5.200000    2.473427    1.750885    2.157514
    5.300000    2.617016    1.715997    2.326605
    5.400000    2.504871    1.737424    2.359812
    5.500000    2.490896    1.799108    2.548174
    5.600000    2.622799    1.831292    2.564558
    5.700000    2.783155    1.860221    2.648236
    5.800000    2.751359    2.012085    2.603988
    5.900000    2.773218    2.180744    2.411755
    6.000000    2.918311    2.326153    2.564584
    6.100000    3.003704    2.393958    2.662870
    6.200000    2.874394    2.507087    2.693629
    6.300000    2.886063    2.598595    2.895611
    6.400000    2.941786    2.702248    3.090517
    6.500000    2.914987    2.708471    3.011918
    6.600000    2.878588    2.675499    2.996797
    6.700000    2.853765    2.695088    3.114266
    6.800000    3.052239    2.784983    3.235871
    6.900000    3.137647    2.959848    3.227828
    7.000000    3.154344    3.033409    3.132095
    7.100000    3.343936    3.060602    3.112781
    7.200000    3.589086    3.029689    3.286525
    7.300000    3.740968    3.013146    3.382895
    7.400000    3.854351    3.004223    3.390919
    7.500000    4.011129    2.954783    3.420071
    7.600000    4.003532    3.031002    3.450387
    7.700000    4.035994    2.984515    3.504556
    7.800000    4.017112    2.996414    3.523360
    7.900000    3.965012    3.112591    3.561785
    8.000000    3.840824    3.034183    3.564497
    8.100000    3.810722    2.998850    3.509061
    8.200000    3.874079    3.016778    3.467756
    8.300000    4.008581    3.019828    3.403541
    8.400000    4.076245    3.068597    3.497463
    8.500000    3.936667    3.142419    3.537986
    8.600000    3.783803    3.151964    3.498766
    8.700000    3.632139    3.170255    3.474020
    8.800000    3.652915    3.254466    3.475818
    8.900000    3.696431    3.271848    3.539653
    9.000000    3.802895    3.183258    3.562922
    9.100000    3.829511    3.065628    3.444877
    9.200000    3.868204    3.056750    3.352847
    9.300000    4.043051    3.092763    3.380161
    9.400000    4.036181    3.049497    3.424808
    9.500000    3.946094    3.013902    3.365214
    9.600000    3.942768    2.933439    3.302163
    9.700000    3.953837    2.813134    3.298637
    9.800000    3.829866    2.752512    3.274190
    9.900000    3.698273    2.694700    3.352068
   10.000000    3.635061    2.638470    3.274471
   10.100000    3.602467    2.619003    3.119078
   10.200000    3.498851    2.573732    3.117999
   10.300000    3.382819    2.508512    3.063138
   10.400000    3.285102    2.470604    2.865402
   10.500000    3.182460    2.432482    2.816374
   10.600000    3.093810    2.460341    2.769046
   10.700000    2.983108    2.450131    2.729070
   10.800000    2.937315    2.396588    2.659841
   10.900000    2.918023    2.363545    2.524951
   11.000000    2.860933    2.404193    2.513606
   11.100000    2.771703    2.448176    2.581142
   11.200000    2.770534    2.414949    2.583389
   11.300000    2.750193    2.313448    2.484516
   11.400000    2.867327    2.313980    2.520615
   11.500000    2.871103    2.269676    2.571735
   11.600000    2.804272    2.205143    2.621276
   11.700000    2.794770    2.285683    2.674125
   11.800000    2.747157    2.346835    2.710493
   11.900000    2.651792    2.338294    2.665591
   12.000000    2.635053    2.364148    2.638637
   12.500000    2.526743    2.454275    2.614858
   13.000000    2.572217    2.624930    2.650888
   13.500000    2.186557    2.492518    2.407018
   14.000000    2.131174    2.410735    2.217888
   14.500000    2.132244    2.395405    2.178232
   15.000000    2.201921    2.401863    2.189888
   15.500000    2.325703    2.288970    2.278579
   16.000000    2.445851    2.203200    2.367480
   16.500000    2.250660    2.071260    2.212107
   17.000000    2.019822    1.854308    2.036701
   17.500000    1.686139    1.665700    1.691709
   18.000000    1.325916    1.471546    1.477115
   18.500000    1.189296    1.309102    1.240699
   19.000000    1.122985    1.213914    1.155961
   19.500000    1.001114    1.109151    1.095946
   20.000000    0.984209    1.056060    1.005761
   20.500000    0.942498    1.025463    0.948136
   21.000000    0.844880    0.964365    0.872787
   21.500000    0.738872    0.872097    0.748448
   22.000000    0.710062    0.763188    0.740728
   22.500000    0.634293    0.703458    0.704187
   23.000000    0.586599    0.663042    0.656761
   23.500000    0.574694    0.630981    0.621353
```

Every transition under 30 eV was moved up by the 1.044 eV that brings the gap to HSE06's, with its dipole kept, and ε₁ was found again. That takes the mean static permittivity from 3.78 to 3.47, with principal values from 3.35 to 3.61.

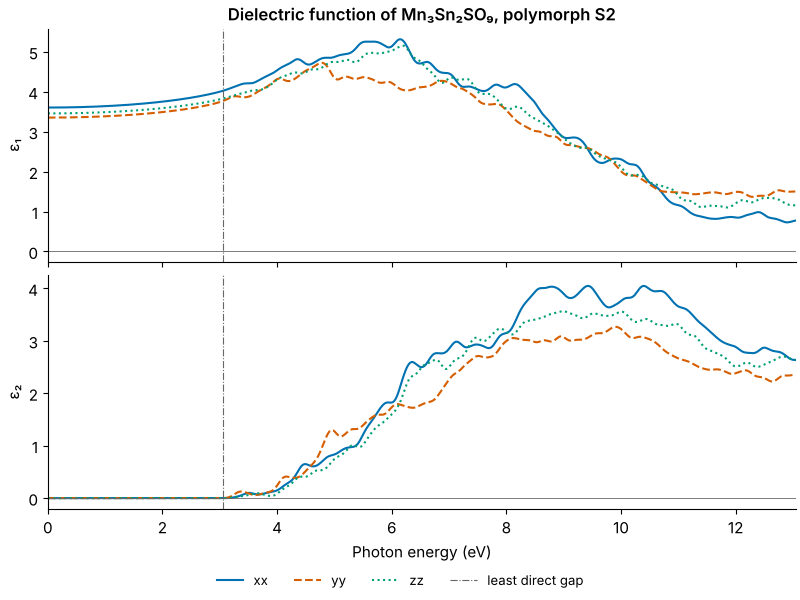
The real (top) and imaginary (bottom) diagonal parts of the dielectric tensor from independent transitions in r²SCAN+rVV10+U, moved up by 1.04 eV to HSE06's gap, smoothed by 0.05 eV.

The table gives the tensor that results, in the axes above, each value as a mean over 0.02 eV. The complex index is n + ik = √ε, the absorption coefficient is α = 4πk/λ, and the reflectance face on is |(√ε − 1)/(√ε + 1)|². In the table n, k and α are those of the mean of the tensor's diagonal, and R is the mean over its three principal polarisations.

| Energy (eV) | ε₁ xx | ε₁ yy | ε₁ zz | ε₁ xy | ε₁ xz | ε₁ yz | ε₂ xx | ε₂ yy | ε₂ zz | ε₂ xy | ε₂ xz | ε₂ yz | n | k | α (1/µm) | R (%) |
| --- | --- | --- | --- | --- | --- | --- | --- | --- | --- | --- | --- | --- | --- | --- | --- | --- |
| 0.0 | 3.60 | 3.35 | 3.46 | 0.01 | 0.02 | 0.03 | 0.00 | 0.00 | 0.00 | 0.00 | 0.00 | 0.00 | 1.863 | 0.000 | 0.00 | 9.1 |
| 0.5 | 3.61 | 3.36 | 3.46 | 0.01 | 0.02 | 0.03 | 0.00 | 0.00 | 0.00 | 0.00 | 0.00 | 0.00 | 1.865 | 0.000 | 0.00 | 9.1 |
| 1.0 | 3.64 | 3.38 | 3.49 | 0.00 | 0.02 | 0.03 | 0.00 | 0.00 | 0.00 | 0.00 | 0.00 | 0.00 | 1.872 | 0.000 | 0.00 | 9.2 |
| 1.5 | 3.68 | 3.43 | 3.53 | 0.00 | 0.02 | 0.03 | 0.00 | 0.00 | 0.00 | 0.00 | 0.00 | 0.00 | 1.883 | 0.000 | 0.00 | 9.4 |
| 2.0 | 3.75 | 3.49 | 3.59 | 0.00 | 0.02 | 0.03 | 0.00 | 0.00 | 0.00 | 0.00 | 0.00 | 0.00 | 1.900 | 0.000 | 0.00 | 9.6 |
| 2.1 | 3.77 | 3.51 | 3.60 | 0.00 | 0.02 | 0.03 | 0.00 | 0.00 | 0.00 | 0.00 | 0.00 | 0.00 | 1.904 | 0.000 | 0.00 | 9.7 |
| 2.2 | 3.79 | 3.52 | 3.62 | 0.00 | 0.02 | 0.03 | 0.00 | 0.00 | 0.00 | 0.00 | 0.00 | 0.00 | 1.909 | 0.000 | 0.00 | 9.8 |
| 2.3 | 3.81 | 3.54 | 3.64 | 0.00 | 0.02 | 0.03 | 0.00 | 0.00 | 0.00 | 0.00 | 0.00 | 0.00 | 1.914 | 0.000 | 0.00 | 9.8 |
| 2.4 | 3.83 | 3.56 | 3.66 | 0.00 | 0.02 | 0.03 | 0.00 | 0.00 | 0.00 | 0.00 | 0.00 | 0.00 | 1.919 | 0.000 | 0.00 | 9.9 |
| 2.5 | 3.85 | 3.59 | 3.68 | 0.00 | 0.02 | 0.03 | 0.00 | 0.00 | 0.00 | 0.00 | 0.00 | 0.00 | 1.925 | 0.000 | 0.00 | 10.0 |
| 2.6 | 3.88 | 3.61 | 3.70 | 0.00 | 0.02 | 0.03 | 0.00 | 0.00 | 0.00 | 0.00 | 0.00 | 0.00 | 1.931 | 0.000 | 0.00 | 10.1 |
| 2.7 | 3.90 | 3.64 | 3.72 | 0.00 | 0.02 | 0.03 | 0.00 | 0.00 | 0.00 | 0.00 | 0.00 | 0.00 | 1.938 | 0.000 | 0.00 | 10.2 |
| 2.8 | 3.93 | 3.67 | 3.75 | 0.00 | 0.02 | 0.03 | 0.00 | 0.00 | 0.00 | 0.00 | 0.00 | 0.00 | 1.945 | 0.000 | 0.00 | 10.3 |
| 2.9 | 3.96 | 3.70 | 3.78 | 0.00 | 0.02 | 0.03 | 0.00 | 0.00 | 0.00 | 0.00 | 0.00 | 0.00 | 1.953 | 0.000 | 0.00 | 10.4 |
| 3.0 | 4.00 | 3.74 | 3.81 | 0.00 | 0.03 | 0.03 | 0.00 | 0.00 | 0.00 | 0.00 | 0.00 | 0.00 | 1.962 | 0.000 | 0.00 | 10.5 |
| 3.1 | 4.04 | 3.79 | 3.85 | 0.00 | 0.03 | 0.03 | 0.00 | 0.00 | 0.00 | 0.00 | 0.00 | 0.00 | 1.973 | 0.000 | 0.00 | 10.7 |
| 3.2 | 4.10 | 3.87 | 3.89 | 0.00 | 0.03 | 0.04 | 0.01 | 0.03 | 0.01 | 0.00 | 0.00 | 0.00 | 1.988 | 0.003 | 0.11 | 10.9 |
| 3.3 | 4.15 | 3.90 | 3.93 | -0.01 | 0.03 | 0.04 | 0.03 | 0.11 | 0.03 | 0.00 | 0.01 | 0.02 | 1.998 | 0.014 | 0.46 | 11.1 |
| 3.4 | 4.20 | 3.86 | 3.97 | -0.02 | 0.03 | 0.02 | 0.06 | 0.13 | 0.04 | 0.01 | 0.00 | 0.02 | 2.003 | 0.019 | 0.66 | 11.1 |
| 3.5 | 4.21 | 3.87 | 4.01 | -0.03 | 0.04 | 0.00 | 0.11 | 0.09 | 0.06 | -0.01 | 0.01 | 0.02 | 2.007 | 0.022 | 0.77 | 11.2 |
| 3.6 | 4.22 | 3.94 | 4.04 | -0.02 | 0.04 | -0.01 | 0.08 | 0.05 | 0.09 | -0.02 | 0.02 | 0.00 | 2.017 | 0.018 | 0.65 | 11.4 |
| 3.7 | 4.30 | 4.04 | 4.04 | -0.02 | 0.02 | 0.01 | 0.07 | 0.07 | 0.09 | -0.02 | 0.02 | -0.02 | 2.032 | 0.019 | 0.72 | 11.6 |
| 3.8 | 4.38 | 4.10 | 4.09 | -0.02 | 0.02 | 0.02 | 0.09 | 0.10 | 0.05 | -0.02 | 0.01 | -0.01 | 2.047 | 0.020 | 0.78 | 11.8 |
| 3.9 | 4.44 | 4.20 | 4.18 | -0.03 | 0.02 | 0.02 | 0.12 | 0.12 | 0.03 | -0.03 | 0.01 | -0.01 | 2.068 | 0.023 | 0.89 | 12.1 |
| 4.0 | 4.54 | 4.34 | 4.31 | -0.01 | 0.02 | 0.00 | 0.14 | 0.23 | 0.07 | -0.04 | 0.00 | 0.00 | 2.097 | 0.035 | 1.41 | 12.6 |
| 4.1 | 4.64 | 4.32 | 4.38 | -0.01 | 0.03 | 0.01 | 0.22 | 0.41 | 0.18 | 0.01 | 0.00 | -0.03 | 2.110 | 0.065 | 2.69 | 12.8 |
| 4.2 | 4.69 | 4.25 | 4.42 | -0.09 | 0.03 | 0.02 | 0.29 | 0.41 | 0.23 | -0.02 | 0.02 | -0.03 | 2.112 | 0.073 | 3.11 | 12.8 |
| 4.3 | 4.80 | 4.31 | 4.50 | -0.07 | 0.01 | 0.03 | 0.38 | 0.38 | 0.33 | -0.09 | 0.00 | -0.05 | 2.132 | 0.085 | 3.72 | 13.1 |
| 4.4 | 4.82 | 4.43 | 4.45 | -0.07 | 0.04 | 0.07 | 0.60 | 0.40 | 0.42 | -0.12 | -0.03 | -0.05 | 2.140 | 0.111 | 4.95 | 13.3 |
| 4.5 | 4.68 | 4.53 | 4.48 | 0.01 | 0.10 | 0.06 | 0.67 | 0.52 | 0.39 | -0.19 | -0.02 | 0.00 | 2.140 | 0.123 | 5.60 | 13.3 |
| 4.6 | 4.68 | 4.59 | 4.58 | 0.05 | 0.11 | 0.03 | 0.60 | 0.63 | 0.47 | -0.11 | 0.09 | -0.02 | 2.153 | 0.131 | 6.13 | 13.5 |
| 4.7 | 4.78 | 4.68 | 4.55 | 0.01 | -0.02 | 0.06 | 0.62 | 0.75 | 0.54 | -0.15 | 0.12 | -0.03 | 2.166 | 0.147 | 7.00 | 13.8 |
| 4.8 | 4.86 | 4.75 | 4.62 | 0.09 | -0.05 | 0.07 | 0.72 | 1.01 | 0.53 | -0.20 | -0.01 | -0.01 | 2.184 | 0.172 | 8.36 | 14.1 |
| 4.9 | 4.85 | 4.60 | 4.73 | 0.17 | 0.06 | 0.06 | 0.81 | 1.28 | 0.61 | -0.17 | -0.05 | 0.00 | 2.184 | 0.206 | 10.25 | 14.2 |
| 5.0 | 4.87 | 4.30 | 4.75 | 0.22 | 0.12 | 0.07 | 0.82 | 1.30 | 0.76 | -0.09 | 0.04 | 0.00 | 2.165 | 0.222 | 11.24 | 14.0 |
| 5.1 | 4.93 | 4.32 | 4.74 | 0.19 | 0.07 | 0.07 | 0.90 | 1.14 | 0.81 | 0.00 | 0.12 | 0.04 | 2.171 | 0.219 | 11.32 | 14.1 |
| 5.2 | 4.94 | 4.40 | 4.81 | 0.10 | 0.03 | 0.00 | 0.96 | 1.24 | 0.88 | -0.03 | 0.11 | 0.05 | 2.184 | 0.235 | 12.38 | 14.3 |
| 5.3 | 4.98 | 4.34 | 4.77 | 0.16 | -0.02 | -0.02 | 0.97 | 1.33 | 1.04 | -0.10 | 0.13 | -0.04 | 2.182 | 0.255 | 13.71 | 14.4 |
| 5.4 | 5.13 | 4.31 | 4.72 | 0.24 | -0.03 | 0.03 | 1.00 | 1.30 | 0.96 | -0.06 | 0.06 | -0.05 | 2.188 | 0.249 | 13.60 | 14.4 |
| 5.5 | 5.27 | 4.38 | 4.91 | 0.28 | 0.01 | 0.02 | 1.22 | 1.39 | 1.00 | 0.01 | 0.09 | -0.07 | 2.219 | 0.271 | 15.12 | 15.0 |
| 5.6 | 5.25 | 4.34 | 4.98 | 0.30 | -0.04 | 0.09 | 1.40 | 1.50 | 1.18 | 0.10 | 0.15 | -0.13 | 2.224 | 0.305 | 17.33 | 15.2 |
| 5.7 | 5.26 | 4.29 | 4.98 | 0.26 | -0.13 | 0.17 | 1.55 | 1.58 | 1.32 | 0.20 | 0.15 | -0.05 | 2.226 | 0.333 | 19.26 | 15.3 |
| 5.8 | 5.22 | 4.21 | 4.95 | 0.17 | -0.21 | 0.15 | 1.72 | 1.59 | 1.41 | 0.26 | 0.08 | -0.02 | 2.218 | 0.355 | 20.87 | 15.3 |
| 5.9 | 5.13 | 4.25 | 5.00 | 0.08 | -0.23 | 0.17 | 1.84 | 1.60 | 1.49 | 0.27 | -0.04 | 0.03 | 2.221 | 0.370 | 22.15 | 15.4 |
| 6.0 | 5.10 | 4.24 | 5.01 | 0.02 | -0.17 | 0.13 | 1.80 | 1.74 | 1.59 | 0.23 | -0.13 | 0.05 | 2.221 | 0.385 | 23.43 | 15.6 |
| 6.1 | 5.32 | 4.11 | 5.11 | 0.00 | -0.09 | 0.13 | 1.94 | 1.81 | 1.72 | 0.25 | -0.18 | 0.04 | 2.238 | 0.407 | 25.18 | 15.9 |
| 6.2 | 5.31 | 4.04 | 5.19 | -0.14 | 0.00 | 0.15 | 2.33 | 1.76 | 1.97 | 0.24 | -0.17 | 0.08 | 2.246 | 0.449 | 28.24 | 16.3 |
| 6.3 | 5.05 | 4.03 | 5.01 | -0.19 | 0.05 | 0.11 | 2.59 | 1.73 | 2.31 | 0.07 | -0.12 | 0.13 | 2.223 | 0.497 | 31.77 | 16.3 |
| 6.4 | 4.74 | 4.08 | 4.83 | -0.08 | 0.02 | 0.05 | 2.59 | 1.72 | 2.33 | -0.02 | -0.09 | 0.09 | 2.192 | 0.505 | 32.74 | 16.0 |
| 6.5 | 4.70 | 4.12 | 4.78 | -0.01 | 0.06 | 0.10 | 2.48 | 1.78 | 2.47 | 0.00 | -0.11 | 0.03 | 2.189 | 0.513 | 33.77 | 16.0 |
| 6.6 | 4.76 | 4.12 | 4.58 | 0.04 | 0.06 | 0.17 | 2.53 | 1.82 | 2.57 | 0.05 | -0.07 | 0.12 | 2.184 | 0.528 | 35.35 | 16.1 |
| 6.7 | 4.69 | 4.16 | 4.49 | -0.02 | 0.07 | 0.09 | 2.74 | 1.84 | 2.59 | 0.14 | -0.11 | 0.22 | 2.180 | 0.549 | 37.27 | 16.3 |
| 6.8 | 4.51 | 4.26 | 4.29 | -0.12 | 0.13 | -0.01 | 2.77 | 1.94 | 2.67 | 0.09 | -0.07 | 0.19 | 2.163 | 0.569 | 39.19 | 16.3 |
| 6.9 | 4.47 | 4.28 | 4.19 | -0.13 | 0.15 | -0.04 | 2.75 | 2.11 | 2.46 | -0.02 | -0.01 | 0.15 | 2.152 | 0.567 | 39.66 | 16.1 |
| 7.0 | 4.48 | 4.24 | 4.37 | -0.04 | 0.12 | -0.06 | 2.84 | 2.26 | 2.48 | -0.06 | 0.03 | 0.13 | 2.169 | 0.583 | 41.34 | 16.4 |
| 7.1 | 4.34 | 4.13 | 4.33 | -0.02 | 0.12 | -0.09 | 3.00 | 2.38 | 2.65 | -0.03 | 0.06 | 0.09 | 2.157 | 0.621 | 44.71 | 16.7 |
| 7.2 | 4.12 | 4.10 | 4.28 | -0.01 | 0.06 | -0.09 | 2.95 | 2.44 | 2.67 | -0.05 | 0.10 | 0.02 | 2.136 | 0.629 | 45.88 | 16.5 |
| 7.3 | 4.13 | 4.02 | 4.35 | 0.04 | 0.01 | -0.03 | 2.85 | 2.57 | 2.78 | -0.05 | 0.09 | -0.02 | 2.139 | 0.639 | 47.31 | 16.6 |
| 7.4 | 4.13 | 3.94 | 4.24 | 0.07 | -0.04 | 0.01 | 2.92 | 2.65 | 3.03 | -0.02 | 0.04 | 0.01 | 2.134 | 0.672 | 50.37 | 16.9 |
| 7.5 | 4.05 | 3.79 | 3.98 | 0.08 | -0.04 | 0.01 | 2.93 | 2.73 | 3.07 | 0.00 | -0.01 | 0.05 | 2.102 | 0.693 | 52.67 | 16.8 |
| 7.6 | 4.01 | 3.69 | 3.94 | 0.08 | -0.02 | -0.04 | 2.90 | 2.68 | 2.96 | 0.03 | -0.07 | 0.06 | 2.084 | 0.683 | 52.62 | 16.5 |
| 7.7 | 4.06 | 3.68 | 3.95 | 0.08 | 0.06 | -0.07 | 2.84 | 2.69 | 3.07 | 0.04 | -0.10 | -0.01 | 2.090 | 0.685 | 53.50 | 16.5 |
| 7.8 | 4.20 | 3.70 | 3.87 | 0.09 | 0.12 | -0.03 | 2.95 | 2.72 | 3.18 | 0.08 | -0.06 | -0.05 | 2.102 | 0.701 | 55.44 | 16.9 |
| 7.9 | 4.14 | 3.68 | 3.69 | 0.07 | 0.14 | 0.01 | 3.13 | 2.89 | 3.26 | 0.11 | -0.02 | -0.06 | 2.093 | 0.739 | 59.18 | 17.2 |
| 8.0 | 4.09 | 3.54 | 3.56 | 0.04 | 0.15 | 0.05 | 3.14 | 3.00 | 3.17 | 0.16 | 0.03 | -0.04 | 2.071 | 0.749 | 60.72 | 17.1 |
| 8.1 | 4.19 | 3.38 | 3.58 | -0.05 | 0.12 | 0.06 | 3.23 | 3.07 | 3.10 | 0.16 | 0.08 | -0.02 | 2.070 | 0.756 | 62.09 | 17.2 |
| 8.2 | 4.19 | 3.24 | 3.65 | -0.10 | 0.09 | 0.07 | 3.49 | 3.04 | 3.20 | 0.09 | 0.08 | 0.00 | 2.075 | 0.781 | 64.94 | 17.5 |
| 8.3 | 4.03 | 3.15 | 3.54 | -0.10 | 0.06 | 0.06 | 3.69 | 3.02 | 3.36 | 0.02 | 0.08 | 0.03 | 2.059 | 0.815 | 68.56 | 17.8 |
| 8.4 | 3.88 | 3.08 | 3.40 | -0.03 | 0.08 | 0.05 | 3.81 | 3.02 | 3.39 | -0.04 | 0.03 | 0.01 | 2.037 | 0.835 | 71.13 | 17.8 |
| 8.5 | 3.74 | 3.00 | 3.32 | 0.01 | 0.13 | 0.07 | 3.94 | 2.96 | 3.40 | -0.01 | 0.08 | 0.02 | 2.020 | 0.851 | 73.29 | 17.9 |
| 8.6 | 3.48 | 3.01 | 3.24 | 0.07 | 0.10 | 0.07 | 4.02 | 3.00 | 3.43 | -0.01 | 0.14 | 0.06 | 2.001 | 0.870 | 75.87 | 18.0 |
| 8.7 | 3.35 | 2.90 | 3.18 | 0.08 | 0.07 | 0.02 | 4.01 | 3.01 | 3.48 | 0.11 | 0.15 | 0.08 | 1.980 | 0.884 | 77.93 | 18.0 |
| 8.8 | 3.16 | 2.89 | 3.06 | 0.00 | 0.04 | -0.01 | 4.04 | 2.97 | 3.52 | 0.11 | 0.17 | 0.02 | 1.960 | 0.896 | 79.92 | 18.0 |
| 8.9 | 2.98 | 2.87 | 2.97 | 0.01 | 0.02 | 0.04 | 4.00 | 3.08 | 3.54 | 0.10 | 0.18 | -0.01 | 1.942 | 0.912 | 82.25 | 18.1 |
| 9.0 | 2.84 | 2.68 | 2.84 | -0.03 | -0.04 | 0.05 | 3.89 | 3.08 | 3.58 | 0.14 | 0.20 | 0.02 | 1.907 | 0.922 | 84.14 | 18.0 |
| 9.1 | 2.84 | 2.67 | 2.71 | -0.08 | -0.08 | 0.06 | 3.80 | 2.99 | 3.52 | 0.08 | 0.16 | 0.02 | 1.889 | 0.910 | 83.90 | 17.6 |
| 9.2 | 2.86 | 2.65 | 2.64 | -0.03 | -0.12 | 0.05 | 3.84 | 3.03 | 3.50 | 0.05 | 0.13 | 0.03 | 1.886 | 0.916 | 85.41 | 17.7 |
| 9.3 | 2.81 | 2.60 | 2.58 | -0.01 | -0.12 | 0.07 | 3.96 | 3.02 | 3.43 | 0.10 | 0.07 | 0.02 | 1.876 | 0.924 | 87.10 | 17.7 |
| 9.4 | 2.62 | 2.60 | 2.62 | -0.08 | -0.11 | 0.09 | 4.06 | 3.04 | 3.45 | 0.14 | 0.05 | 0.07 | 1.870 | 0.940 | 89.59 | 18.0 |
| 9.5 | 2.36 | 2.55 | 2.51 | -0.14 | -0.11 | 0.03 | 4.02 | 3.12 | 3.54 | 0.07 | 0.02 | 0.12 | 1.845 | 0.964 | 92.84 | 18.2 |
| 9.6 | 2.23 | 2.44 | 2.39 | -0.10 | -0.11 | -0.03 | 3.84 | 3.15 | 3.50 | 0.03 | -0.04 | 0.07 | 1.813 | 0.965 | 93.92 | 18.0 |
| 9.7 | 2.21 | 2.39 | 2.34 | -0.10 | -0.04 | -0.02 | 3.69 | 3.14 | 3.48 | 0.02 | -0.08 | 0.01 | 1.797 | 0.956 | 94.02 | 17.7 |
| 9.8 | 2.31 | 2.34 | 2.29 | -0.07 | 0.04 | 0.02 | 3.62 | 3.22 | 3.47 | 0.01 | -0.06 | -0.01 | 1.796 | 0.957 | 95.09 | 17.7 |
| 9.9 | 2.33 | 2.18 | 2.25 | -0.09 | 0.07 | 0.05 | 3.69 | 3.28 | 3.50 | 0.06 | 0.01 | -0.01 | 1.790 | 0.975 | 97.86 | 18.0 |
| 10.0 | 2.32 | 2.00 | 2.12 | -0.14 | 0.03 | 0.05 | 3.76 | 3.23 | 3.58 | -0.01 | 0.07 | 0.01 | 1.771 | 0.994 | 100.77 | 18.3 |
| 10.1 | 2.21 | 1.90 | 1.94 | -0.08 | -0.01 | 0.06 | 3.83 | 3.12 | 3.51 | -0.07 | 0.02 | -0.02 | 1.738 | 1.003 | 102.66 | 18.2 |
| 10.2 | 2.18 | 1.91 | 1.89 | -0.02 | 0.06 | 0.11 | 3.82 | 3.03 | 3.37 | -0.06 | 0.03 | -0.01 | 1.724 | 0.988 | 102.16 | 17.8 |
| 10.3 | 2.15 | 1.88 | 1.93 | 0.01 | 0.04 | 0.14 | 3.97 | 3.08 | 3.35 | -0.02 | 0.08 | 0.03 | 1.730 | 1.003 | 104.69 | 18.1 |
| 10.4 | 1.90 | 1.77 | 1.87 | 0.00 | 0.04 | 0.14 | 4.07 | 3.07 | 3.42 | 0.01 | 0.10 | 0.08 | 1.706 | 1.032 | 108.78 | 18.6 |
| 10.5 | 1.71 | 1.68 | 1.73 | -0.02 | -0.02 | 0.10 | 3.98 | 3.03 | 3.41 | 0.04 | 0.12 | 0.13 | 1.670 | 1.040 | 110.64 | 18.6 |
| 10.6 | 1.64 | 1.58 | 1.67 | -0.05 | 0.00 | 0.03 | 3.93 | 2.98 | 3.31 | 0.02 | 0.07 | 0.09 | 1.644 | 1.036 | 111.31 | 18.4 |
| 10.7 | 1.51 | 1.50 | 1.65 | -0.02 | 0.01 | 0.08 | 3.97 | 2.87 | 3.31 | 0.02 | 0.15 | 0.04 | 1.624 | 1.041 | 112.86 | 18.4 |
| 10.8 | 1.30 | 1.49 | 1.59 | -0.05 | -0.09 | 0.12 | 3.89 | 2.78 | 3.27 | 0.05 | 0.17 | 0.09 | 1.595 | 1.039 | 113.75 | 18.3 |
| 10.9 | 1.19 | 1.48 | 1.57 | -0.08 | -0.14 | 0.11 | 3.75 | 2.72 | 3.31 | 0.00 | 0.12 | 0.15 | 1.576 | 1.034 | 114.26 | 18.1 |
| 11.0 | 1.16 | 1.48 | 1.39 | -0.02 | -0.15 | 0.02 | 3.64 | 2.66 | 3.33 | -0.01 | 0.06 | 0.16 | 1.553 | 1.034 | 115.30 | 18.1 |
| 11.1 | 1.11 | 1.48 | 1.27 | -0.03 | -0.12 | 0.03 | 3.63 | 2.63 | 3.18 | 0.04 | 0.05 | 0.09 | 1.530 | 1.028 | 115.71 | 17.9 |
| 11.2 | 0.97 | 1.44 | 1.28 | -0.07 | -0.15 | 0.08 | 3.55 | 2.60 | 3.10 | 0.04 | 0.03 | 0.11 | 1.509 | 1.022 | 115.99 | 17.7 |
| 11.3 | 0.90 | 1.43 | 1.19 | -0.10 | -0.14 | 0.07 | 3.42 | 2.53 | 3.11 | 0.04 | 0.01 | 0.15 | 1.485 | 1.017 | 116.43 | 17.6 |
| 11.4 | 0.88 | 1.45 | 1.09 | -0.14 | -0.15 | 0.05 | 3.32 | 2.48 | 2.94 | 0.00 | -0.01 | 0.17 | 1.461 | 0.998 | 115.26 | 17.2 |
| 11.5 | 0.84 | 1.46 | 1.15 | -0.14 | -0.14 | 0.01 | 3.23 | 2.45 | 2.83 | -0.07 | -0.05 | 0.18 | 1.451 | 0.978 | 114.01 | 16.7 |
| 11.6 | 0.82 | 1.49 | 1.14 | -0.07 | -0.10 | 0.00 | 3.13 | 2.45 | 2.80 | -0.09 | -0.09 | 0.14 | 1.444 | 0.967 | 113.67 | 16.5 |
| 11.7 | 0.82 | 1.46 | 1.14 | -0.05 | -0.05 | 0.04 | 3.03 | 2.46 | 2.74 | -0.06 | -0.06 | 0.16 | 1.434 | 0.957 | 113.50 | 16.2 |
| 11.8 | 0.85 | 1.44 | 1.11 | -0.08 | -0.08 | -0.01 | 2.96 | 2.43 | 2.70 | -0.07 | -0.02 | 0.22 | 1.425 | 0.947 | 113.26 | 16.0 |
| 11.9 | 0.87 | 1.45 | 1.10 | -0.04 | -0.10 | -0.05 | 2.92 | 2.36 | 2.57 | -0.10 | -0.04 | 0.17 | 1.413 | 0.927 | 111.75 | 15.5 |
| 12.0 | 0.85 | 1.50 | 1.21 | -0.02 | -0.12 | -0.04 | 2.90 | 2.38 | 2.50 | -0.09 | -0.08 | 0.18 | 1.421 | 0.912 | 110.97 | 15.2 |
| 12.1 | 0.85 | 1.49 | 1.30 | 0.00 | -0.10 | -0.08 | 2.79 | 2.42 | 2.54 | -0.09 | -0.16 | 0.16 | 1.427 | 0.906 | 111.13 | 15.1 |
| 12.2 | 0.92 | 1.41 | 1.26 | -0.01 | 0.02 | -0.05 | 2.77 | 2.45 | 2.61 | -0.08 | -0.17 | 0.14 | 1.426 | 0.915 | 113.14 | 15.2 |
| 12.3 | 0.94 | 1.35 | 1.22 | 0.02 | 0.06 | -0.07 | 2.76 | 2.35 | 2.52 | -0.11 | -0.07 | 0.19 | 1.409 | 0.903 | 112.59 | 14.9 |
| 12.4 | 1.01 | 1.40 | 1.31 | 0.05 | 0.00 | -0.12 | 2.80 | 2.31 | 2.49 | -0.09 | -0.03 | 0.19 | 1.425 | 0.889 | 111.79 | 14.6 |
| 12.5 | 0.91 | 1.39 | 1.34 | 0.07 | -0.03 | -0.16 | 2.89 | 2.30 | 2.55 | -0.08 | -0.07 | 0.15 | 1.426 | 0.905 | 114.72 | 15.0 |
| 12.6 | 0.84 | 1.42 | 1.34 | 0.09 | -0.01 | -0.16 | 2.82 | 2.22 | 2.60 | -0.06 | -0.10 | 0.12 | 1.416 | 0.899 | 114.75 | 14.9 |
| 12.7 | 0.82 | 1.53 | 1.33 | 0.13 | 0.00 | -0.19 | 2.80 | 2.24 | 2.65 | -0.01 | -0.11 | 0.09 | 1.426 | 0.898 | 115.55 | 15.0 |
| 12.8 | 0.76 | 1.53 | 1.27 | 0.07 | 0.06 | -0.17 | 2.78 | 2.34 | 2.71 | 0.07 | -0.14 | 0.04 | 1.423 | 0.917 | 119.02 | 15.4 |
| 12.9 | 0.72 | 1.49 | 1.17 | -0.01 | 0.11 | -0.15 | 2.69 | 2.33 | 2.69 | 0.03 | -0.07 | 0.05 | 1.402 | 0.917 | 119.85 | 15.4 |
| 13.0 | 0.76 | 1.50 | 1.15 | 0.03 | 0.08 | -0.19 | 2.63 | 2.35 | 2.64 | -0.02 | -0.04 | 0.03 | 1.401 | 0.907 | 119.45 | 15.2 |
| 13.5 | 0.67 | 1.32 | 1.01 | -0.04 | 0.18 | -0.05 | 2.53 | 2.48 | 2.66 | 0.08 | 0.06 | -0.02 | 1.369 | 0.935 | 127.91 | 15.8 |
| 14.0 | 0.62 | 1.29 | 0.90 | 0.00 | 0.01 | -0.01 | 2.56 | 2.60 | 2.64 | 0.03 | 0.12 | -0.04 | 1.360 | 0.956 | 135.65 | 16.3 |
| 14.5 | 0.50 | 0.88 | 0.68 | -0.06 | -0.06 | -0.01 | 2.20 | 2.53 | 2.40 | -0.04 | 0.09 | 0.12 | 1.257 | 0.946 | 139.01 | 16.1 |
| 15.0 | 0.65 | 0.95 | 0.60 | -0.02 | -0.07 | -0.06 | 2.11 | 2.40 | 2.25 | -0.08 | 0.07 | 0.06 | 1.245 | 0.904 | 137.49 | 15.1 |
| 15.5 | 0.63 | 0.74 | 0.68 | 0.08 | -0.11 | -0.08 | 2.13 | 2.41 | 2.18 | -0.02 | -0.03 | -0.01 | 1.230 | 0.910 | 143.04 | 15.2 |
| 16.0 | 0.63 | 0.60 | 0.69 | -0.02 | -0.03 | -0.09 | 2.18 | 2.42 | 2.17 | 0.00 | -0.12 | -0.06 | 1.222 | 0.923 | 149.76 | 15.6 |
| 16.5 | 0.53 | 0.38 | 0.55 | -0.02 | 0.02 | 0.02 | 2.31 | 2.31 | 2.29 | -0.04 | -0.03 | -0.05 | 1.191 | 0.967 | 161.76 | 17.0 |
| 17.0 | 0.25 | 0.29 | 0.35 | 0.02 | 0.07 | 0.00 | 2.45 | 2.21 | 2.36 | -0.03 | 0.01 | 0.02 | 1.152 | 1.014 | 174.76 | 18.6 |
| 17.5 | -0.11 | 0.09 | -0.02 | 0.03 | -0.02 | -0.04 | 2.28 | 2.08 | 2.24 | -0.01 | -0.05 | 0.04 | 1.046 | 1.053 | 186.71 | 21.0 |
| 18.0 | -0.32 | 0.01 | -0.14 | 0.04 | -0.01 | -0.07 | 2.06 | 1.86 | 2.03 | 0.03 | 0.04 | 0.05 | 0.959 | 1.033 | 188.53 | 21.8 |
| 18.5 | -0.41 | -0.06 | -0.30 | -0.05 | 0.00 | -0.10 | 1.71 | 1.66 | 1.72 | 0.01 | 0.02 | 0.04 | 0.855 | 0.994 | 186.33 | 22.8 |
| 19.0 | -0.39 | -0.10 | -0.32 | -0.04 | -0.01 | -0.06 | 1.34 | 1.50 | 1.50 | -0.02 | 0.01 | -0.02 | 0.775 | 0.933 | 179.62 | 23.1 |
| 19.5 | -0.29 | -0.07 | -0.26 | 0.01 | -0.01 | -0.03 | 1.21 | 1.32 | 1.26 | -0.04 | 0.00 | -0.04 | 0.732 | 0.862 | 170.41 | 21.9 |
| 20.0 | -0.18 | -0.06 | -0.11 | 0.01 | 0.00 | -0.05 | 1.14 | 1.24 | 1.16 | 0.00 | 0.01 | -0.03 | 0.731 | 0.807 | 163.63 | 19.9 |
| 20.5 | -0.14 | -0.01 | -0.08 | 0.01 | 0.01 | 0.00 | 1.01 | 1.11 | 1.09 | 0.02 | 0.01 | -0.04 | 0.706 | 0.758 | 157.54 | 19.1 |
| 21.0 | -0.07 | 0.02 | -0.07 | 0.00 | -0.05 | 0.01 | 0.99 | 1.06 | 1.01 | -0.02 | 0.02 | -0.02 | 0.700 | 0.730 | 155.46 | 18.3 |
| 21.5 | -0.07 | 0.04 | -0.05 | 0.01 | -0.02 | -0.01 | 0.95 | 1.03 | 0.96 | 0.00 | -0.04 | -0.04 | 0.690 | 0.711 | 154.97 | 18.0 |
| 22.0 | -0.08 | 0.02 | -0.03 | 0.00 | -0.01 | 0.01 | 0.85 | 0.97 | 0.87 | 0.00 | -0.03 | -0.02 | 0.657 | 0.681 | 151.82 | 18.2 |
| 22.5 | -0.05 | 0.01 | -0.01 | 0.02 | 0.00 | -0.01 | 0.75 | 0.89 | 0.76 | 0.00 | -0.01 | -0.01 | 0.624 | 0.640 | 145.92 | 18.2 |
| 23.0 | 0.00 | 0.01 | 0.03 | 0.01 | 0.01 | -0.01 | 0.71 | 0.77 | 0.75 | 0.00 | -0.01 | -0.01 | 0.614 | 0.604 | 140.82 | 17.3 |
| 23.5 | 0.02 | 0.06 | 0.05 | -0.01 | 0.01 | 0.00 | 0.64 | 0.71 | 0.71 | -0.01 | 0.00 | -0.01 | 0.604 | 0.570 | 135.76 | 16.7 |
| 24.0 | 0.07 | 0.09 | 0.07 | 0.01 | 0.01 | 0.00 | 0.59 | 0.67 | 0.67 | 0.00 | -0.01 | -0.02 | 0.600 | 0.536 | 130.32 | 15.7 |
| 24.5 | 0.10 | 0.12 | 0.08 | 0.02 | -0.01 | 0.00 | 0.57 | 0.63 | 0.63 | 0.00 | 0.00 | 0.00 | 0.600 | 0.510 | 126.64 | 14.9 |

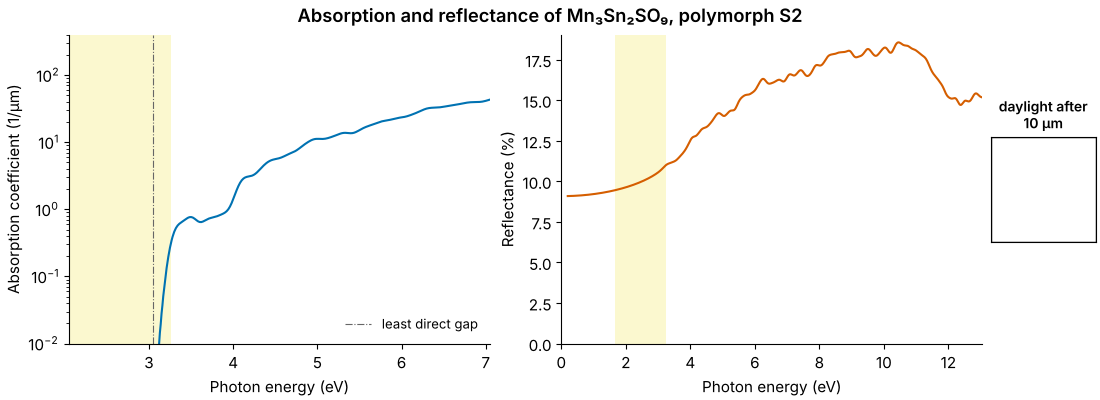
The absorption coefficient of the mean permittivity (left), and the reflectance face on as a mean over polarisations, smoothed by 0.05 eV (middle), moved up by 1.04 eV to HSE06's gap. Yellow marks the visible range. The square is the colour of daylight after 10 µm of the crystal, with no loss to reflection.

Daylight that has passed 10 µm of the crystal has the CIELAB coordinates L* 100, a* 0, b* 0, which is colourless. With no shift it has L* 65, a* 66, b* 103, which is orange. Daylight and the eye are the CIE's standards, D65 and the observer of 1931. Excitons, which are left out, absorb below the gap, and so could colour it.

These are the most prominent peaks of the mean ε₂ between bands below 13 eV, after smoothing by 0.1 eV. The shares are those of the transitions within 0.25 eV of each, by the shells on which they start and end.

| Energy (eV) | ε₂ | Largest shares |
| --- | --- | --- |
| 9.48 | 3.52 | O p → Mn d 34%, Mn d → Mn d 12% and O p → O p 12% |

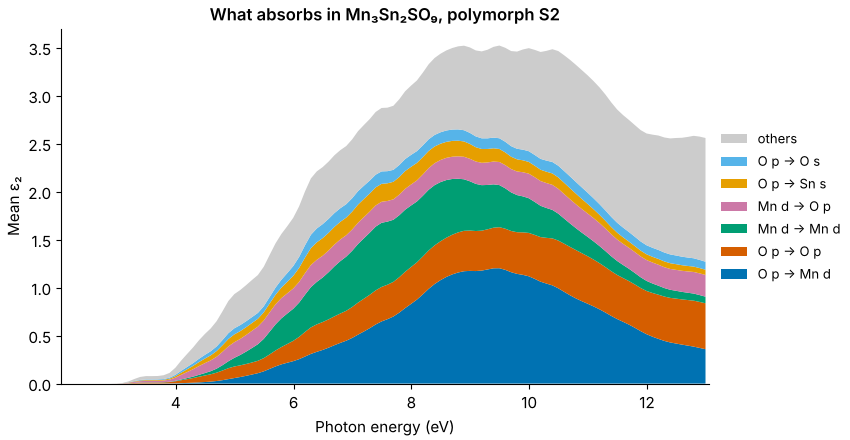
The mean ε₂, moved up by 1.04 eV to HSE06's gap, smoothed by 0.1 eV and split by the shells on which its transitions start and end. The shares are those at the coarser mesh's points, by the states' weights in the atoms' spheres.

#### Energy loss and films

A fast electron loses energy in proportion to −Im(1/ε), which peaks at a plasmon, where ε₁ passes through zero. A peak at which ε₁ stays far from zero comes from transitions between bands, and the main plasmon can lie above the range shown. Local fields, which are left out, move such peaks, and transitions above 30 eV count here only by their static part. The curve is highest near the end of its range, and isn't reliable there, since local fields can damp such a rise strongly and the calculated bands are running out.

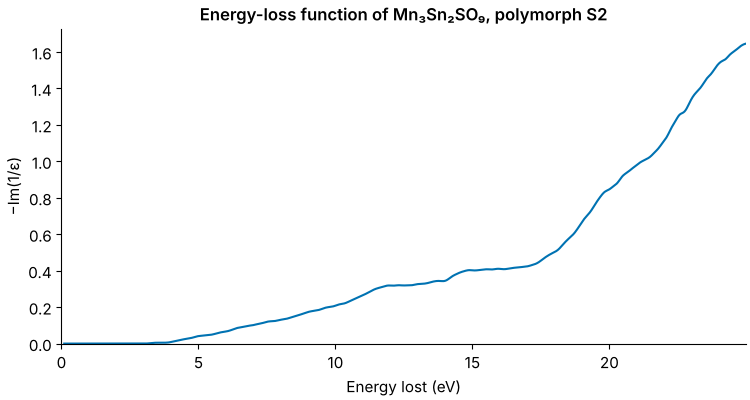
The loss function of the mean permittivity, as fast electrons would see it at small angles, moved up by 1.04 eV to HSE06's gap, smoothed by 0.1 eV.

A free-standing film of thickness d passes the share |(1 − r²) e^(iδ) / (1 − r² e^(2iδ))|² of the light, with r = (√ε − 1)/(√ε + 1) and δ = 2π √ε d/λ. The table gives it in %, for the mean permittivity.

| Wavelength (nm) | 50 nm | 200 nm | 1000 nm |
| --- | --- | --- | --- |
| 193 | 14.6 | 0.1 | 0.0 |
| 248 | 48.9 | 7.7 | 0.0 |
| 355 | 62.8 | 65.7 | 35.1 |
| 405 | 65.3 | 98.4 | 76.0 |
| 486 | 69.2 | 68.5 | 97.9 |
| 589 | 74.4 | 76.8 | 68.0 |
| 656 | 77.5 | 90.6 | 84.0 |
| 1064 | 88.9 | 77.6 | 69.1 |
| 1550 | 94.3 | 69.3 | 70.9 |
| 2500 | 97.7 | 77.7 | 69.4 |

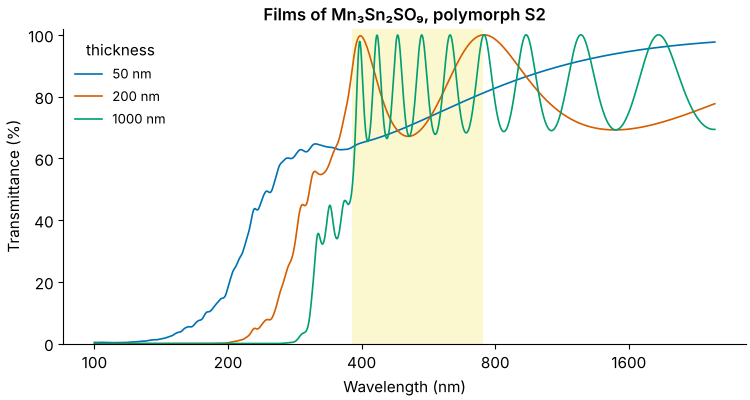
The transmittance of free-standing films of fine grains, with their interference fringes, moved up by 1.04 eV to HSE06's gap. Yellow marks the visible range.

#### Refractive index

Under the gap the principal indices are the roots of the tensor's eigenvalues, and the birefringence is the greatest less the least. The lattice's part, which lowers the index in the infrared, is left out.

| Wavelength (nm) | Least | Middle | Greatest | Mean | Birefringence |
| --- | --- | --- | --- | --- | --- |
| 486 | 1.895 | 1.922 | 1.966 | 1.928 | 0.071 |
| 589 | 1.871 | 1.900 | 1.942 | 1.904 | 0.071 |
| 656 | 1.862 | 1.892 | 1.933 | 1.896 | 0.071 |
| 1064 | 1.841 | 1.872 | 1.911 | 1.875 | 0.070 |
| 1550 | 1.835 | 1.866 | 1.905 | 1.869 | 0.070 |
| 2500 | 1.832 | 1.862 | 1.901 | 1.865 | 0.070 |
| 5000 | 1.830 | 1.861 | 1.900 | 1.864 | 0.070 |

The Abbe number is (n₅₈₉ − 1)/(n₄₈₆ − n₆₅₆) = 0.9045/0.03201 = 28. Infrared phonons and excitons, which are missing, would both lower it.

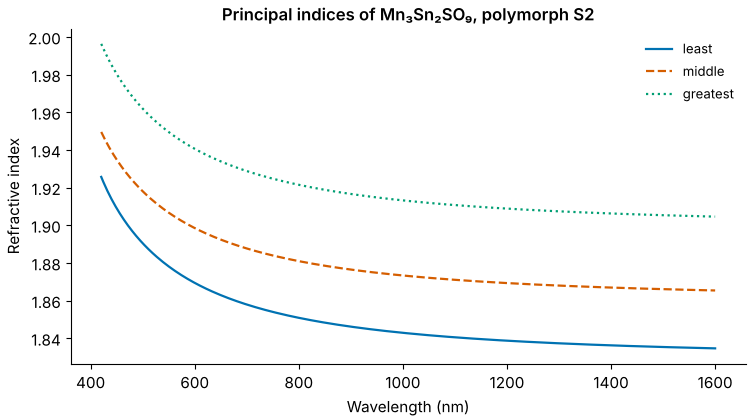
The three principal refractive indices where the crystal doesn't absorb by direct transitions, moved up by 1.04 eV to HSE06's gap. The lattice's part is left out.

Up to 2.29 eV the mean permittivity fits Sellmeier's form n² = 2.2434 + 1.2283 λ²/(λ² − 0.03913), with λ in µm, and misses by 5.0e-05 as a root mean square. From it come the group index, n − λ dn/dλ, and the dispersion of the group velocity, λ³/(2πc²) d²n/dλ². The lattice's part, which turns the dispersion negative in the infrared, is left out.

| Wavelength (nm) | Index | Group index | Dispersion (fs²/mm) |
| --- | --- | --- | --- |
| 589 | 1.905 | 1.997 | 334 |
| 656 | 1.896 | 1.967 | 278 |
| 1064 | 1.875 | 1.899 | 143 |
| 1550 | 1.869 | 1.880 | 93 |
| 2500 | 1.865 | 1.870 | 56 |

#### As a solar absorber

A film of thickness d with a mirror behind it absorbs the share 1 − exp(−2αd) of each energy in the standard spectrum AM1.5G (ASTM G173, 1000 W/m²), which gives its short-circuit current J. Its dark current is taken as the emission of a perfect absorber with its gap of 3.0100 eV, without spin–orbit coupling, at 300 K: J₀ = 2πq (kT)³ (x² + 2x + 2) exp(−x)/(h³c²) = 1.03e-44 mA/cm², with q the electron's charge and x the gap over kT. So a weak edge lowers the current, and isn't allowed to raise the open-circuit voltage, V = kT ln(J/J₀ + 1)/q. The efficiency is the greatest power on the diode's curve, J × V × the fill factor, over the sunlight's. All the sunlight above the gap would give 1.8 mA/cm² and 4.5%, which is Shockley and Queisser's limit. Defects, reflection and transport are left out.

| Thickness (nm) | J (mA/cm²) | Share of the light above the gap (%) | V (V) | Fill factor | Efficiency (%) |
| --- | --- | --- | --- | --- | --- |
| 50 | 0.06 | 4 | 2.547 | 0.944 | 0.2 |
| 100 | 0.12 | 7 | 2.564 | 0.944 | 0.3 |
| 200 | 0.23 | 13 | 2.580 | 0.944 | 0.6 |
| 500 | 0.48 | 27 | 2.599 | 0.945 | 1.2 |
| 1000 | 0.73 | 41 | 2.610 | 0.945 | 1.8 |
| 2000 | 0.96 | 53 | 2.617 | 0.945 | 2.4 |
| 5000 | 1.12 | 62 | 2.621 | 0.945 | 2.8 |

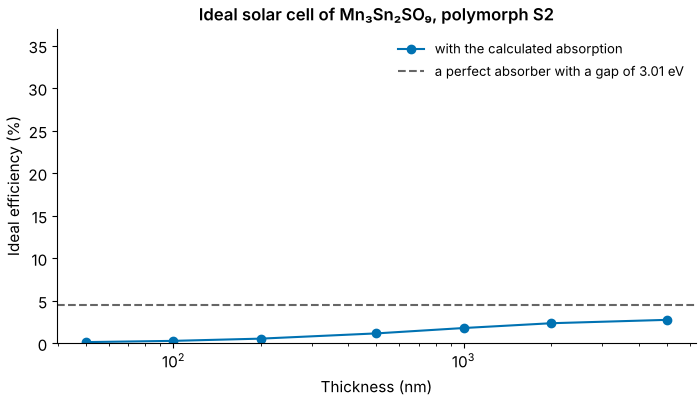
An ideal solar cell's efficiency against the film's thickness, with two passes of the light and a perfect absorber's dark current.

#### Error bars

Each value was found again from the coarser mesh's spectrum, and with the gap raised by its own error bar. Its error bar is the root of the sum of the two changes' squares. That covers the sampling of the Brillouin zone alone. The last column has each value with r²SCAN+rVV10+U's own gap, and so shows how much it hangs on the functional. Neither covers excitons, local fields or the lattice's motion.

|  | Finer mesh | Coarser mesh | Gap raised by its error bar | ± | With no shift |
| --- | --- | --- | --- | --- | --- |
| Mean electronic permittivity after the shift | 3.472 | 3.469 | 3.468 | 0.005 | 3.778 |
| Least principal permittivity | 3.347 | 3.345 | 3.344 | 0.004 | 3.640 |
| Greatest principal permittivity | 3.607 | 3.606 | 3.603 | 0.004 | 3.932 |
| Mean index at 589 nm | 1.9045 | 1.9033 | 1.9032 | 0.0017 | – |
| Birefringence at 589 nm without local fields | 0.0712 | 0.0720 | 0.0712 | 0.0008 | – |
| Abbe number | 28.3 | 28.6 | 28.4 | 0.4 | – |
| Energy at which absorption first reaches 1 per µm (eV) | 3.942 | 3.543 | 3.955 | 0.399 | 2.953 |
| Absorption 0.5 eV above the least direct gap (1/µm) | 0.71 | 1.05 | 0.72 | 0.33 | 0.49 |
| Absorption 1 eV above the least direct gap (1/µm) | 2.04 | 1.33 | 2.05 | 0.71 | 1.49 |
| Ideal solar efficiency of a 500 nm film (%) | 1.17 | 0.90 | 1.14 | 0.28 | 7.85 |
| Ideal solar efficiency of a 2 µm film (%) | 2.37 | 1.39 | 2.30 | 0.98 | 14.66 |
| Solar limit of a perfect absorber with the same gap (%) | 4.49 | 4.49 | 4.32 | 0.17 | 23.55 |
| Reflectance at 589 nm (%) | 9.70 | 9.68 | 9.68 | 0.03 | 11.45 |

The error bar of HSE06's gaps is the 0.0143 eV between its two meshes, and covers the mesh alone.

#### Limits

The shift rests on HSE06. Another hybrid can give another gap, which the error bars don't cover.

Local fields differ between the axes, so they can change the birefringence by far more than its error bar here. A self-consistent response to a field includes them, and this spectrum doesn't.

Gaussians at a few k-points give the absorption just above the edge as separate bumps, and what they spill under the least direct gap is cut from ε₂ but kept in ε₁. So the onset and any thin film's efficiency are rough.

Transitions within an open shell (d–d or f–f), which are weak but can set a crystal's colour, aren't described by independent electrons. Nor are the multiplets and the pull of a hole left in such a shell, so an edge that starts on one is rough.



Further known sources of error: the limited number of empty bands.

## Carrier masses of Mn3Sn2SO9 (S2)

The bands are VASP's, in r²SCAN, with a Hubbard U where the polymorph has one.

The values are those of state S2, which stands for the polymorph.

### The bands

The cell, in Å, is the one relaxed in r²SCAN+rVV10, with 30 atoms. Tensors below are in its Cartesian frame, directions in square brackets are the nearest short multiples of its vectors, within 8°, and k-points are fractions of its reciprocal vectors.

```
    5.3345    -0.0078     0.0004
    1.7223     7.9519     0.0183
    0.0354     0.5294     8.7497
```

The density was found in r²SCAN+U without spin–orbit coupling, in VASP, with plane waves to 500 eV on a 5×4×3 mesh. rVV10, which serves the forces, is left out. U − J is 1.7 eV on Mn d, as fixed by matching HSE06's moment in this compound. The moments were started opposed, as in the lowest of the calculated orders that fit this cell, and the cell ended with 0.0 μB. That state is kept at every temperature.

VASP printed these iterations, with the energy, its change and the residuals:

```
       N       E                     dE             d eps       ncg     rms          rms(c)
DAV:   1     0.822999870904E+04    0.82300E+04   -0.77753E+04 35896   0.863E+03
DAV:   2     0.336613064515E+04   -0.48639E+04   -0.43603E+04 29368   0.245E+03
DAV:   3     0.707171251975E+03   -0.26590E+04   -0.25406E+04 34288   0.106E+03
DAV:   4    -0.134633761576E+03   -0.84181E+03   -0.77796E+03 38160   0.734E+02
DAV:   5    -0.379760739546E+03   -0.24513E+03   -0.23219E+03 38736   0.530E+02
DAV:   6    -0.453386065210E+03   -0.73625E+02   -0.70997E+02 39648   0.307E+02    0.579E+01
DAV:   7    -0.369146252541E+03    0.84240E+02   -0.26662E+02 38368   0.213E+02    0.365E+01
DAV:   8    -0.366688615045E+03    0.24576E+01   -0.91149E+01 39680   0.137E+02    0.252E+01
DAV:   9    -0.368522203023E+03   -0.18336E+01   -0.64105E+01 39680   0.118E+02    0.152E+01
DAV:  10    -0.369783277056E+03   -0.12611E+01   -0.23556E+01 38288   0.105E+02    0.126E+01
DAV:  11    -0.370519940693E+03   -0.73666E+00   -0.58727E+00 39184   0.346E+01    0.364E+00
DAV:  12    -0.370622594963E+03   -0.10265E+00   -0.30099E+00 38560   0.257E+01    0.439E+00
DAV:  13    -0.370728376694E+03   -0.10578E+00   -0.98517E-01 39680   0.109E+01    0.448E+00
DAV:  14    -0.370728965088E+03   -0.58839E-03   -0.29215E-01 39680   0.594E+00    0.325E+00
DAV:  15    -0.370713009326E+03    0.15956E-01   -0.19592E-01 38776   0.655E+00    0.195E+00
DAV:  16    -0.370722853745E+03   -0.98444E-02   -0.14826E-01 38904   0.456E+00    0.706E-01
DAV:  17    -0.370721289287E+03    0.15645E-02   -0.46109E-02 39144   0.338E+00    0.409E-01
DAV:  18    -0.370722087957E+03   -0.79867E-03   -0.17000E-02 38664   0.150E+00    0.183E-01
DAV:  19    -0.370722537932E+03   -0.44997E-03   -0.61323E-03 29072   0.770E-01    0.165E-01
DAV:  20    -0.370722922853E+03   -0.38492E-03   -0.29176E-03 30224   0.878E-01    0.218E-01
DAV:  21    -0.370723064144E+03   -0.14129E-03   -0.13854E-03 23056   0.375E-01    0.992E-02
DAV:  22    -0.370723096233E+03   -0.32089E-04   -0.62506E-04 18936   0.254E-01    0.104E-01
DAV:  23    -0.370723066807E+03    0.29426E-04   -0.36117E-04 18312   0.330E-01    0.227E-02
DAV:  24    -0.370723128020E+03   -0.61213E-04   -0.52758E-04 23768   0.198E-01    0.181E-02
DAV:  25    -0.370723149258E+03   -0.21237E-04   -0.10994E-04 16160   0.171E-01    0.167E-02
DAV:  26    -0.370723154514E+03   -0.52560E-05   -0.58565E-05 15872   0.113E-01
   1 F= -.37072315E+03 E0= -.37072315E+03  d E =-.303216E-15  mag=    -0.0000
```

Transport needs the bands' slopes within a few kT of each edge, which a uniform mesh smooths over where a valley is narrow. So the levels were found on an 8×6×6 mesh, and its spacing was then halved, up to three times, wherever a band bends sharply near an edge. That gave 203 distinct k-points, 148 of them on the uniform mesh. 13 valence and 4 conduction levels come within 1.2 eV of the edges, and BoltzTraP2 fitted each by a Fourier series that reaches 97 Å in real space. The density, the levels and the fit took 14631 s on 16 CPUs (AMD EPYC).

These are the levels in eV that VASP returned at the 160 k-points that come nearest to either edge, with the nearest first. V1 is the highest valence level and C1 the lowest conduction level.

| k | V3 | V2 | V1 | C1 | C2 | C3 |
| --- | --- | --- | --- | --- | --- | --- |
| (0, 0, 0) | 5.2133 | 5.2386 | 5.3828 | 7.4225 | 7.4307 | 8.8672 |
| (0.25, 0, 0.5) | 5.1874 | 5.2239 | 5.4197 | 8.4338 | 8.4980 | 8.8003 |
| (0.25, 0, −0.333) | 5.1744 | 5.2224 | 5.4175 | 8.3150 | 8.3622 | 8.8859 |
| (0.375, 0, 0.5) | 5.1652 | 5.2032 | 5.4162 | 8.7458 | 8.8416 | 9.0149 |
| (0.375, 0, −0.333) | 5.1467 | 5.2030 | 5.4147 | 8.6919 | 8.7951 | 9.0540 |
| (0.25, 0, 0.333) | 5.1876 | 5.2175 | 5.4136 | 8.2966 | 8.3547 | 8.8796 |
| (0.5, 0, 0.5) | 5.1543 | 5.1966 | 5.4136 | 8.8477 | 8.9293 | 9.1442 |
| (0.125, −0.167, −0.333) | 5.1867 | 5.2328 | 5.4129 | 7.9988 | 8.0023 | 8.8172 |
| (0.375, 0, 0.333) | 5.1612 | 5.1993 | 5.4121 | 8.6939 | 8.8048 | 8.9784 |
| (0.25, −0.167, −0.333) | 5.1543 | 5.2066 | 5.4118 | 8.3739 | 8.3992 | 8.9592 |
| (0.25, −0.167, 0.5) | 5.1628 | 5.2057 | 5.4113 | 8.5366 | 8.5784 | 8.8087 |
| (0.5, 0, 0.333) | 5.1408 | 5.1953 | 5.4113 | 8.8272 | 8.9234 | 9.1257 |
| (0.125, −0.167, −0.167) | 5.1881 | 5.2282 | 5.4105 | 7.7747 | 7.7766 | 8.9224 |
| (0.25, 0, −0.167) | 5.1613 | 5.2143 | 5.4091 | 8.1350 | 8.1774 | 8.9510 |
| (0.375, 0, −0.167) | 5.1217 | 5.1991 | 5.4087 | 8.5974 | 8.7114 | 9.0324 |
| (0.125, −0.167, 0.5) | 5.1938 | 5.2289 | 5.4082 | 8.2343 | 8.2547 | 8.5556 |
| (0.25, −0.167, −0.167) | 5.1565 | 5.2008 | 5.4078 | 8.2079 | 8.2408 | 9.0155 |
| (0.125, 0, 0.5) | 5.2097 | 5.2393 | 5.4077 | 8.1322 | 8.1697 | 8.5328 |
| (0.25, −0.167, 0.333) | 5.1717 | 5.1989 | 5.4073 | 8.4344 | 8.5024 | 8.8089 |
| (0.5, 0, 0.167) | 5.1111 | 5.1927 | 5.4062 | 8.7836 | 8.9105 | 9.0784 |
| (0.375, 0, 0.167) | 5.1391 | 5.1953 | 5.4058 | 8.5955 | 8.7171 | 8.9704 |
| (0.062, −0.167, −0.25) | 5.1990 | 5.2395 | 5.4054 | 7.7405 | 7.7455 | 8.8562 |
| (0.125, 0, −0.333) | 5.2051 | 5.2391 | 5.4051 | 7.9477 | 7.9628 | 8.7087 |
| (0.25, 0, 0.167) | 5.1760 | 5.2091 | 5.4048 | 8.1213 | 8.1716 | 8.9427 |
| (0.375, −0.167, 0.333) | 5.1495 | 5.1830 | 5.4046 | 8.7701 | 8.8826 | 9.0197 |
| (0.375, 0, 0) | 5.1182 | 5.1952 | 5.4040 | 8.5521 | 8.6723 | 8.9889 |
| (0.062, −0.167, −0.167) | 5.2007 | 5.2379 | 5.4038 | 7.6335 | 7.6379 | 8.8898 |
| (0.375, −0.167, 0.5) | 5.1421 | 5.1852 | 5.4037 | 8.7971 | 8.8832 | 9.0628 |
| (0.5, 0.167, −0.333) | 5.1501 | 5.1835 | 5.4034 | 8.8500 | 8.9413 | 9.1685 |
| (0.5, 0, 0) | 5.0943 | 5.1914 | 5.4033 | 8.7603 | 8.9041 | 9.0498 |
| (0.25, −0.167, 0) | 5.1669 | 5.1941 | 5.4032 | 8.1505 | 8.1940 | 8.9615 |
| (0.25, −0.167, 0.167) | 5.1736 | 5.1931 | 5.4032 | 8.2386 | 8.2934 | 8.8964 |
| (0.125, −0.167, 0) | 5.1968 | 5.2195 | 5.4031 | 7.6973 | 7.7027 | 8.8863 |
| (0.125, 0, 0.333) | 5.2086 | 5.2341 | 5.4029 | 7.9328 | 7.9604 | 8.7086 |
| (0.5, 0.167, −0.167) | 5.1354 | 5.1804 | 5.4025 | 8.8082 | 8.9208 | 9.1024 |
| (0, 0.083, 0) | 5.2150 | 5.2386 | 5.3835 | 7.4409 | 7.4479 | 8.8654 |
| (0.25, 0, 0) | 5.1628 | 5.2075 | 5.4023 | 8.0555 | 8.1004 | 8.9578 |
| (0.375, −0.167, 0.167) | 5.1458 | 5.1803 | 5.4022 | 8.6643 | 8.7929 | 9.0176 |
| (0.125, −0.167, 0.333) | 5.2012 | 5.2204 | 5.4014 | 8.0680 | 8.0978 | 8.6275 |
| (0.375, 0.167, −0.333) | 5.1725 | 5.1975 | 5.4011 | 8.7314 | 8.8369 | 9.0190 |
| (0.375, −0.167, −0.333) | 5.1284 | 5.1844 | 5.4011 | 8.7220 | 8.8124 | 9.1059 |
| (0.062, −0.167, −0.083) | 5.2046 | 5.2349 | 5.4004 | 7.5687 | 7.5710 | 8.8843 |
| (0.375, 0.167, −0.167) | 5.1553 | 5.1914 | 5.3991 | 8.6367 | 8.7270 | 8.9802 |
| (0.5, 0.167, 0.5) | 5.1521 | 5.1833 | 5.3991 | 8.8632 | 8.9552 | 9.1489 |
| (0.062, −0.083, −0.167) | 5.2029 | 5.2387 | 5.3989 | 7.5901 | 7.5917 | 8.8667 |
| (0.125, −0.167, 0.167) | 5.2027 | 5.2156 | 5.3987 | 7.8082 | 7.8241 | 8.7977 |
| (0.375, −0.167, 0) | 5.1351 | 5.1795 | 5.3987 | 8.6030 | 8.7216 | 9.0416 |
| (0.375, −0.167, −0.167) | 5.1249 | 5.1814 | 5.3986 | 8.6320 | 8.7354 | 9.0981 |
| (0.125, 0, −0.167) | 5.1997 | 5.2332 | 5.3971 | 7.7047 | 7.7157 | 8.8637 |
| (0.375, 0.167, 0.5) | 5.1824 | 5.1983 | 5.3971 | 8.7483 | 8.8474 | 9.0124 |
| (0.5, 0.167, 0) | 5.1214 | 5.1768 | 5.3969 | 8.7808 | 8.9099 | 9.0425 |
| (0.062, −0.167, 0) | 5.2094 | 5.2313 | 5.3961 | 7.5532 | 7.5543 | 8.8612 |
| (0.062, −0.083, −0.083) | 5.2040 | 5.2360 | 5.3955 | 7.5177 | 7.5211 | 8.8811 |
| (0.125, 0, 0.167) | 5.2032 | 5.2283 | 5.3948 | 7.6936 | 7.7140 | 8.8665 |
| (0.5, 0.167, 0.333) | 5.1368 | 5.1798 | 5.3945 | 8.8396 | 8.9509 | 9.0890 |
| (0, 0.167, 0.25) | 5.2092 | 5.2423 | 5.3943 | 7.6875 | 7.6890 | 8.8412 |
| (0, 0, 0.083) | 5.2140 | 5.2388 | 5.3835 | 7.4495 | 7.4579 | 8.8581 |
| (0, 0.167, 0.333) | 5.2103 | 5.2412 | 5.3938 | 7.8261 | 7.8299 | 8.7444 |
| (0.5, 0.167, 0.167) | 5.1207 | 5.1765 | 5.3933 | 8.7979 | 8.9259 | 9.0408 |
| (0.25, 0.167, 0.5) | 5.2087 | 5.2252 | 5.3932 | 8.4363 | 8.4990 | 8.8328 |
| (0.25, 0.167, −0.333) | 5.2029 | 5.2207 | 5.3926 | 8.3656 | 8.4246 | 8.8232 |
| (0.375, 0.167, 0) | 5.1475 | 5.1859 | 5.3926 | 8.5697 | 8.6502 | 8.9459 |
| (0.062, −0.083, 0) | 5.2064 | 5.2334 | 5.3926 | 7.4949 | 7.5009 | 8.8735 |
| (0, 0.167, 0.167) | 5.2110 | 5.2421 | 5.3925 | 7.5780 | 7.5789 | 8.8781 |
| (0, 0.083, 0.25) | 5.2121 | 5.2415 | 5.3923 | 7.6506 | 7.6565 | 8.7975 |
| (0.062, −0.083, 0.25) | 5.2144 | 5.2313 | 5.3923 | 7.7263 | 7.7434 | 8.7227 |
| (0, 0, 0.5) | 5.2226 | 5.2389 | 5.3922 | 8.0129 | 8.0436 | 8.4273 |
| (0.062, 0, −0.25) | 5.2137 | 5.2400 | 5.3921 | 7.6931 | 7.7015 | 8.7647 |
| (0.062, −0.167, 0.083) | 5.2136 | 5.2283 | 5.3921 | 7.5879 | 7.5934 | 8.8250 |
| (0.125, 0, 0) | 5.1991 | 5.2276 | 5.3915 | 7.6039 | 7.6184 | 8.9006 |
| (0.375, 0.167, 0.333) | 5.1745 | 5.1930 | 5.3915 | 8.6755 | 8.7641 | 8.9708 |
| (0.062, −0.083, 0.083) | 5.2094 | 5.2315 | 5.3908 | 7.5247 | 7.5340 | 8.8502 |
| (0.062, −0.083, 0.167) | 5.2122 | 5.2308 | 5.3908 | 7.6047 | 7.6176 | 8.8032 |
| (0, 0.25, 0.25) | 5.2134 | 5.2414 | 5.3907 | 7.7503 | 7.7521 | 8.8635 |
| (0, 0.25, 0.167) | 5.2174 | 5.2417 | 5.3902 | 7.6448 | 7.6481 | 8.8747 |
| (0, 0, 0.333) | 5.2202 | 5.2393 | 5.3901 | 7.7948 | 7.8086 | 8.6361 |
| (0, 0.083, 0.167) | 5.2113 | 5.2411 | 5.3898 | 7.5356 | 7.5410 | 8.8556 |
| (0.062, −0.167, 0.167) | 5.2163 | 5.2266 | 5.3897 | 7.6725 | 7.6834 | 8.7697 |
| (0.375, 0.167, 0.167) | 5.1567 | 5.1866 | 5.3891 | 8.5895 | 8.6713 | 8.9429 |
| (0.062, 0, −0.167) | 5.2116 | 5.2386 | 5.3889 | 7.5750 | 7.5827 | 8.8344 |
| (0, 0.167, 0.083) | 5.2152 | 5.2405 | 5.3888 | 7.5106 | 7.5121 | 8.8758 |
| (0.062, 0, 0.167) | 5.2119 | 5.2353 | 5.3882 | 7.5688 | 7.5823 | 8.8360 |
| (0.062, 0.083, 0.25) | 5.2145 | 5.2397 | 5.3882 | 7.6801 | 7.6941 | 8.8124 |
| (0, 0, 0.25) | 5.2177 | 5.2393 | 5.3878 | 7.6477 | 7.6583 | 8.7509 |
| (0.25, 0.167, 0.333) | 5.2066 | 5.2206 | 5.3870 | 8.2721 | 8.3198 | 8.9397 |
| (0, 0.167, 0.5) | 5.2188 | 5.2366 | 5.3869 | 8.0849 | 8.1113 | 8.4551 |
| (0.125, −0.333, −0.167) | 5.2160 | 5.2221 | 5.3868 | 7.9245 | 7.9336 | 8.8304 |
| (0, 0.25, 0.083) | 5.2239 | 5.2404 | 5.3868 | 7.5823 | 7.5856 | 8.8480 |
| (0, 0.083, 0.083) | 5.2124 | 5.2400 | 5.3865 | 7.4628 | 7.4687 | 8.8719 |
| (0.062, 0, −0.083) | 5.2102 | 5.2369 | 5.3864 | 7.4975 | 7.5057 | 8.8671 |
| (0.062, 0, 0.083) | 5.2103 | 5.2351 | 5.3860 | 7.4941 | 7.5055 | 8.8685 |
| (0.25, 0.167, −0.167) | 5.1954 | 5.2111 | 5.3857 | 8.1728 | 8.2139 | 8.9072 |
| (0, 0, 0.167) | 5.2155 | 5.2391 | 5.3853 | 7.5275 | 7.5367 | 8.8246 |
| (0.062, 0, 0) | 5.2097 | 5.2356 | 5.3853 | 7.4695 | 7.4791 | 8.8762 |
| (0.062, 0.083, 0.167) | 5.2138 | 5.2390 | 5.3846 | 7.5693 | 7.5816 | 8.8684 |
| (0, 0.167, 0) | 5.2206 | 5.2382 | 5.3840 | 7.4935 | 7.4971 | 8.8545 |
| (0.125, −0.333, −0.333) | 5.2082 | 5.2238 | 5.3829 | 8.1305 | 8.1417 | 8.8094 |
| (0, 0.083, −0.25) | 5.2235 | 5.2364 | 5.3827 | 7.6810 | 7.6958 | 8.7105 |
| (0.125, 0.167, 0.5) | 5.2235 | 5.2398 | 5.3821 | 8.1643 | 8.2069 | 8.5686 |
| (0.125, −0.333, 0) | 5.2156 | 5.2266 | 5.3821 | 7.8630 | 7.8662 | 8.7571 |
| (0.125, 0.167, 0.333) | 5.2185 | 5.2387 | 5.3820 | 7.9331 | 7.9587 | 8.8168 |
| (0, 0.083, −0.083) | 5.2183 | 5.2374 | 5.3816 | 7.4728 | 7.4817 | 8.8416 |
| (0, 0.25, 0) | 5.2308 | 5.2380 | 5.3814 | 7.5715 | 7.5726 | 8.8084 |
| (0, 0.333, 0.167) | 5.2308 | 5.2403 | 5.3813 | 7.7280 | 7.7342 | 8.7987 |
| (0, 0.083, −0.167) | 5.2213 | 5.2366 | 5.3813 | 7.5558 | 7.5672 | 8.7937 |
| (0.062, 0.083, 0.083) | 5.2149 | 5.2380 | 5.3808 | 7.5000 | 7.5113 | 8.8833 |
| (0.062, 0.167, 0.167) | 5.2181 | 5.2407 | 5.3807 | 7.6049 | 7.6148 | 8.8920 |
| (0, 0.167, −0.083) | 5.2256 | 5.2360 | 5.3796 | 7.5300 | 7.5370 | 8.8193 |
| (0.25, 0.167, 0.167) | 5.1993 | 5.2109 | 5.3794 | 8.1145 | 8.1540 | 8.9672 |
| (0, 0.167, −0.333) | 5.2278 | 5.2336 | 5.3786 | 7.9033 | 7.9283 | 8.5622 |
| (0.25, 0.167, 0) | 5.1941 | 5.2059 | 5.3786 | 8.0721 | 8.1079 | 8.9594 |
| (0.062, 0.083, 0) | 5.2174 | 5.2374 | 5.3778 | 7.4805 | 7.4913 | 8.8754 |
| (0.062, 0.083, −0.167) | 5.2232 | 5.2377 | 5.3775 | 7.5956 | 7.6083 | 8.8052 |
| (0.062, 0.25, 0.25) | 5.2221 | 5.2402 | 5.3770 | 7.7698 | 7.7793 | 8.8799 |
| (0, 0.167, −0.167) | 5.2288 | 5.2343 | 5.3769 | 7.6174 | 7.6291 | 8.7627 |
| (0, 0.167, −0.25) | 5.2296 | 5.2335 | 5.3766 | 7.7472 | 7.7647 | 8.6760 |
| (0.062, 0.083, −0.083) | 5.2205 | 5.2373 | 5.3766 | 7.5134 | 7.5246 | 8.8513 |
| (0.062, 0.167, 0.083) | 5.2225 | 5.2395 | 5.3761 | 7.5410 | 7.5502 | 8.8895 |
| (0, 0.333, 0.333) | 5.2243 | 5.2366 | 5.3759 | 7.9624 | 7.9632 | 8.7735 |
| (0, 0.25, −0.083) | 5.2353 | 5.2364 | 5.3752 | 7.6124 | 7.6159 | 8.7672 |
| (0.062, 0.25, 0.167) | 5.2268 | 5.2402 | 5.3750 | 7.6700 | 7.6768 | 8.8927 |
| (0.125, 0.167, −0.333) | 5.2292 | 5.2367 | 5.3747 | 8.0237 | 8.0579 | 8.6408 |
| (0, 0.333, 0) | 5.2380 | 5.2441 | 5.3745 | 7.6574 | 7.6632 | 8.7186 |
| (0.5, 0.333, −0.167) | 5.1523 | 5.1786 | 5.3741 | 8.8506 | 8.9425 | 9.0713 |
| (0.125, −0.333, 0.5) | 5.2100 | 5.2184 | 5.3740 | 8.3809 | 8.3944 | 8.5757 |
| (0.125, 0.167, 0.167) | 5.2197 | 5.2345 | 5.3739 | 7.7143 | 7.7337 | 8.9267 |
| (0.125, −0.333, 0.167) | 5.2105 | 5.2279 | 5.3732 | 7.9823 | 7.9912 | 8.6922 |
| (0.5, 0.333, 0) | 5.1476 | 5.1831 | 5.3713 | 8.8297 | 8.9208 | 9.0011 |
| (0.062, 0.167, 0) | 5.2282 | 5.2381 | 5.3713 | 7.5263 | 7.5360 | 8.8687 |
| (0.25, −0.333, 0) | 5.1807 | 5.2099 | 5.3712 | 8.2934 | 8.3199 | 8.8991 |
| (0.375, −0.333, 0.167) | 5.1577 | 5.1817 | 5.3712 | 8.7413 | 8.8191 | 9.0317 |
| (0.25, −0.333, −0.167) | 5.1853 | 5.2006 | 5.3711 | 8.3447 | 8.3578 | 8.9447 |
| (0.062, 0.25, 0.083) | 5.2339 | 5.2393 | 5.3705 | 7.6110 | 7.6165 | 8.8746 |
| (0, 0.25, −0.167) | 5.2329 | 5.2390 | 5.3702 | 7.7030 | 7.7128 | 8.7158 |
| (0.25, −0.333, 0.167) | 5.1801 | 5.2033 | 5.3692 | 8.3829 | 8.4241 | 8.8616 |
| (0.25, −0.333, −0.333) | 5.1859 | 5.1899 | 5.3691 | 8.4996 | 8.5001 | 8.9508 |
| (0.125, −0.333, 0.333) | 5.2115 | 5.2192 | 5.3689 | 8.2486 | 8.2735 | 8.5930 |
| (0.375, −0.333, 0) | 5.1554 | 5.1907 | 5.3689 | 8.6866 | 8.7511 | 9.0064 |
| (0.062, 0.167, −0.25) | 5.2360 | 5.2366 | 5.3680 | 7.7770 | 7.7979 | 8.6941 |
| (0.062, 0.167, −0.083) | 5.2332 | 5.2370 | 5.3677 | 7.5636 | 7.5753 | 8.8338 |
| (0.25, −0.333, 0.5) | 5.1794 | 5.1895 | 5.3665 | 8.6644 | 8.6672 | 8.8419 |
| (0.062, 0.167, −0.167) | 5.2359 | 5.2364 | 5.3665 | 7.6500 | 7.6655 | 8.7781 |
| (0.25, −0.333, 0.333) | 5.1843 | 5.1877 | 5.3664 | 8.5770 | 8.6411 | 8.8115 |
| (0.125, 0.167, −0.167) | 5.2315 | 5.2320 | 5.3661 | 7.7650 | 7.7861 | 8.8117 |
| (0.375, −0.333, 0.333) | 5.1611 | 5.1650 | 5.3661 | 8.8344 | 8.9242 | 9.0826 |
| (0.5, 0.333, −0.333) | 5.1566 | 5.1724 | 5.3659 | 8.8852 | 8.9841 | 9.1376 |
| (0.375, 0.333, −0.167) | 5.1661 | 5.1995 | 5.3658 | 8.7419 | 8.7779 | 8.9180 |
| (0.125, 0.167, 0) | 5.2270 | 5.2309 | 5.3654 | 7.6460 | 7.6628 | 8.8980 |
| (0.062, 0.25, 0) | 5.2377 | 5.2414 | 5.3647 | 7.6002 | 7.6067 | 8.8388 |
| (0, 0.333, 0.5) | 5.2307 | 5.2314 | 5.3634 | 8.2474 | 8.2517 | 8.4824 |
| (0.375, 0.333, 0) | 5.1611 | 5.2039 | 5.3629 | 8.6555 | 8.6827 | 8.8992 |
| (0.375, −0.333, −0.167) | 5.1567 | 5.1824 | 5.3624 | 8.7165 | 8.7757 | 9.0211 |
| (0, 0.5, 0) | 5.2384 | 5.2618 | 5.3620 | 7.7614 | 7.7732 | 8.6085 |
| (0, 0.333, −0.167) | 5.2329 | 5.2511 | 5.3612 | 7.7943 | 7.7997 | 8.6460 |
| (0.5, 0.333, 0.167) | 5.1475 | 5.1783 | 5.3611 | 8.8479 | 8.9596 | 8.9985 |
| (0.375, −0.333, 0.5) | 5.1566 | 5.1625 | 5.3597 | 8.8587 | 8.9418 | 9.1133 |
| (0.062, 0.25, −0.083) | 5.2361 | 5.2471 | 5.3590 | 7.6408 | 7.6506 | 8.8011 |
| (0.375, −0.333, −0.333) | 5.1603 | 5.1650 | 5.3582 | 8.7987 | 8.8641 | 9.0682 |
| (0.375, 0.333, −0.333) | 5.1731 | 5.2002 | 5.3576 | 8.8262 | 8.9202 | 8.9972 |
| (0, 0.5, 0.167) | 5.2361 | 5.2594 | 5.3559 | 7.8638 | 7.8694 | 8.6260 |

BoltzTraP2 returned 5.4209 eV for the valence band's top and 7.4225 eV for the conduction band's bottom. Their difference is a gap of 2.002 eV, against 1.221 eV in the run that relaxed the cell, which had rVV10 and other settings, and no Hubbard term. The gap is left as it is, with no hybrid's correction.

A series can swing between its points, so 40 further k-points beside the edges were calculated and kept out of the fit:

| k | V1 calculated | V1 fitted | C1 calculated | C1 fitted |
| --- | --- | --- | --- | --- |
| (0.004, −0.012, −0.007) | 5.3829 | 5.3829 | 7.4232 | 7.4232 |
| (−0.02, −0.009, 0.019) | 5.3828 | 5.3828 | 7.4287 | 7.4288 |
| (−0.012, 0.032, −0.047) | 5.3833 | 5.3833 | 7.4371 | 7.4371 |
| (−0.051, 0.059, 0.038) | 5.3901 | 5.3901 | 7.4719 | 7.4720 |
| (0.004, −0.012, 0.159) | 5.3846 | 5.3846 | 7.5207 | 7.5207 |
| (−0.02, −0.009, 0.185) | 5.3856 | 5.3855 | 7.5580 | 7.5581 |
| (−0.012, 0.032, 0.12) | 5.3863 | 5.3863 | 7.4801 | 7.4801 |
| (−0.051, 0.059, 0.205) | 5.3960 | 5.3960 | 7.6141 | 7.6142 |
| (0.004, 0.155, −0.007) | 5.3829 | 5.3829 | 7.4846 | 7.4845 |
| (−0.02, 0.158, 0.019) | 5.3892 | 5.3892 | 7.4948 | 7.4948 |
| (−0.012, 0.199, −0.047) | 5.3832 | 5.3832 | 7.5408 | 7.5409 |
| (−0.051, 0.226, 0.038) | 5.3953 | 5.3954 | 7.5876 | 7.5881 |
| (0.004, 0.155, 0.159) | 5.3914 | 5.3914 | 7.5617 | 7.5615 |
| (−0.02, 0.158, 0.185) | 5.3967 | 5.3967 | 7.6023 | 7.6026 |
| (−0.012, 0.199, 0.12) | 5.3931 | 5.3931 | 7.5623 | 7.5619 |
| (−0.051, 0.226, 0.205) | 5.4016 | 5.4018 | 7.7056 | 7.7047 |
| (0.129, −0.012, −0.007) | 5.3936 | 5.3936 | 7.6169 | 7.6167 |
| (0.105, −0.009, 0.019) | 5.3904 | 5.3904 | 7.5554 | 7.5556 |
| (0.113, 0.032, −0.047) | 5.3861 | 5.3862 | 7.5802 | 7.5804 |
| (0.074, 0.059, 0.038) | 5.3808 | 5.3808 | 7.4937 | 7.4939 |
| (0.254, −0.012, 0.326) | 5.4140 | 5.4139 | 8.3070 | 8.3069 |
| (0.23, −0.009, 0.352) | 5.4146 | 5.4145 | 8.2593 | 8.2590 |
| (0.238, 0.032, 0.286) | 5.4077 | 5.4080 | 8.1844 | 8.1825 |
| (0.199, 0.059, 0.371) | 5.4069 | 5.4069 | 8.1606 | 8.1627 |
| (0.254, −0.012, 0.493) | 5.4202 | 5.4201 | 8.4477 | 8.4475 |
| (0.23, −0.009, −0.481) | 5.4199 | 5.4198 | 8.3817 | 8.3802 |
| (0.238, 0.032, 0.453) | 5.4158 | 5.4160 | 8.3694 | 8.3713 |
| (0.199, 0.059, −0.462) | 5.4108 | 5.4107 | 8.2855 | 8.2805 |
| (0.254, −0.012, −0.341) | 5.4185 | 5.4184 | 8.3360 | 8.3366 |
| (0.23, −0.009, −0.315) | 5.4168 | 5.4167 | 8.2269 | 8.2257 |
| (0.238, 0.032, −0.38) | 5.4159 | 5.4160 | 8.3293 | 8.3287 |
| (0.199, 0.059, −0.295) | 5.4055 | 5.4053 | 8.1028 | 8.1007 |
| (0.379, −0.012, 0.493) | 5.4161 | 5.4161 | 8.7548 | 8.7543 |
| (0.355, −0.009, −0.481) | 5.4173 | 5.4172 | 8.7087 | 8.7086 |
| (0.363, 0.032, 0.453) | 5.4145 | 5.4146 | 8.7099 | 8.7107 |
| (0.324, 0.059, −0.462) | 5.4148 | 5.4150 | 8.6244 | 8.6256 |
| (0.379, −0.012, −0.341) | 5.4147 | 5.4146 | 8.7037 | 8.7036 |
| (0.355, −0.009, −0.315) | 5.4149 | 5.4149 | 8.6321 | 8.6332 |
| (0.363, 0.032, −0.38) | 5.4155 | 5.4155 | 8.6902 | 8.6906 |
| (0.324, 0.059, −0.295) | 5.4125 | 5.4126 | 8.5294 | 8.5329 |

Over all the bands, weighted by how near each level is to its edge, the root mean square miss is 0.1 meV. The series overshoots the calculated edges by 1 meV at most.

### Valleys and band edges

A valley is a minimum of a band's distance from the gap. Minima with a barrier of under 15 meV between them count as one valley, which is placed at a point of symmetry if it holds one, and its depth is that of its lowest point. These lie within 0.3 eV of their edge. Copies are those that symmetry makes, less any that are joined in that way, and more copies or bands hold more carriers at the same energy. Each band here holds one electron to a cell, since the two spins are counted apart.

| Carriers | k | Depth (eV) | Copies | Bands |
| --- | --- | --- | --- | --- |
| holes | (0.5, 0, 0.5) | 0.000 | 1 | 1 |
| holes | (0.167, 0.438, −0.042) | 0.143 | 2 | 1 |
| holes | (0, 0, 0.5) | 0.178 | 1 | 1 |
| electrons | (0, 0, 0) | 0.000 | 1 | 2 |

The highest valence band is 0.12 eV wide among the calculated points, and the lowest conduction band 1.49 eV.

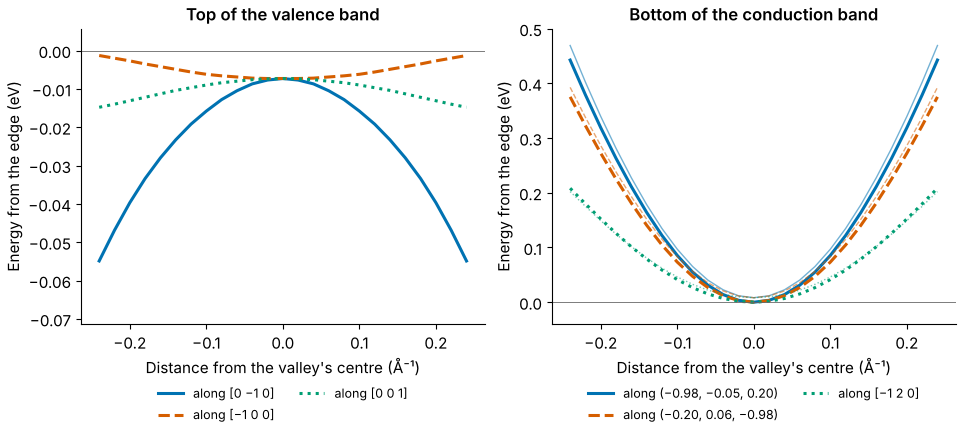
The interpolated bands of Mn3Sn2SO9 (S2) near each edge, in r²SCAN+U, along the three principal axes of that side's conductivity. Thick lines are the band at the edge, and thin ones any of the next three that come into view. The two panels have their own scales.

The band at the holes' edge, in eV from that edge, through k = (0.5, 0, 0.5):

| Distance (Å⁻¹) | Along [0 −1 0] | Along [−1 0 0] | Along [0 0 1] |
| --- | --- | --- | --- |
| −0.24 | −0.0549 | −0.0013 | −0.0148 |
| −0.22 | −0.0469 | −0.0020 | −0.0140 |
| −0.20 | −0.0397 | −0.0027 | −0.0131 |
| −0.18 | −0.0334 | −0.0035 | −0.0122 |
| −0.16 | −0.0280 | −0.0042 | −0.0113 |
| −0.14 | −0.0233 | −0.0049 | −0.0104 |
| −0.12 | −0.0192 | −0.0056 | −0.0097 |
| −0.10 | −0.0158 | −0.0062 | −0.0090 |
| −0.08 | −0.0128 | −0.0066 | −0.0084 |
| −0.06 | −0.0105 | −0.0069 | −0.0080 |
| −0.04 | −0.0087 | −0.0072 | −0.0076 |
| −0.02 | −0.0077 | −0.0073 | −0.0074 |
| 0.00 | −0.0073 | −0.0073 | −0.0073 |
| 0.02 | −0.0077 | −0.0073 | −0.0074 |
| 0.04 | −0.0087 | −0.0072 | −0.0076 |
| 0.06 | −0.0105 | −0.0069 | −0.0080 |
| 0.08 | −0.0128 | −0.0066 | −0.0084 |
| 0.10 | −0.0158 | −0.0062 | −0.0090 |
| 0.12 | −0.0192 | −0.0056 | −0.0097 |
| 0.14 | −0.0233 | −0.0049 | −0.0104 |
| 0.16 | −0.0280 | −0.0042 | −0.0113 |
| 0.18 | −0.0334 | −0.0035 | −0.0122 |
| 0.20 | −0.0397 | −0.0027 | −0.0131 |
| 0.22 | −0.0469 | −0.0020 | −0.0140 |
| 0.24 | −0.0549 | −0.0013 | −0.0148 |

Its rise is its mean move away from the gap at ±0.04 Å⁻¹, and a parabola has m/mₑ = 3.81 eV Å² × k² over that rise. These masses are the fitted series' at this one point, and the next section's average over all the warm carriers.

| Along | Rise (meV) | Mass (mₑ) |
| --- | --- | --- |
| [0 −1 0] | 1.40 | 4.4 |
| [−1 0 0] | −0.10 | flat |
| [0 0 1] | 0.30 | 20 |

The band at the electrons' edge, in eV from that edge, through k = (0, 0, 0):

| Distance (Å⁻¹) | Along (−0.98, −0.05, 0.20) | Along (−0.20, 0.06, −0.98) | Along [−1 2 0] |
| --- | --- | --- | --- |
| −0.24 | 0.4426 | 0.3753 | 0.2083 |
| −0.22 | 0.3789 | 0.3226 | 0.1798 |
| −0.20 | 0.3189 | 0.2723 | 0.1522 |
| −0.18 | 0.2629 | 0.2251 | 0.1259 |
| −0.16 | 0.2112 | 0.1811 | 0.1013 |
| −0.14 | 0.1641 | 0.1407 | 0.0789 |
| −0.12 | 0.1220 | 0.1046 | 0.0588 |
| −0.10 | 0.0855 | 0.0733 | 0.0413 |
| −0.08 | 0.0551 | 0.0473 | 0.0267 |
| −0.06 | 0.0311 | 0.0268 | 0.0151 |
| −0.04 | 0.0139 | 0.0120 | 0.0068 |
| −0.02 | 0.0035 | 0.0030 | 0.0017 |
| 0.00 | 0.0000 | 0.0000 | 0.0000 |
| 0.02 | 0.0035 | 0.0030 | 0.0017 |
| 0.04 | 0.0139 | 0.0120 | 0.0068 |
| 0.06 | 0.0311 | 0.0268 | 0.0151 |
| 0.08 | 0.0551 | 0.0473 | 0.0267 |
| 0.10 | 0.0855 | 0.0733 | 0.0413 |
| 0.12 | 0.1220 | 0.1046 | 0.0588 |
| 0.14 | 0.1641 | 0.1407 | 0.0789 |
| 0.16 | 0.2112 | 0.1811 | 0.1013 |
| 0.18 | 0.2629 | 0.2251 | 0.1259 |
| 0.20 | 0.3189 | 0.2723 | 0.1522 |
| 0.22 | 0.3789 | 0.3226 | 0.1798 |
| 0.24 | 0.4426 | 0.3753 | 0.2083 |

Its rises and masses are found in the same way.

| Along | Rise (meV) | Mass (mₑ) |
| --- | --- | --- |
| (−0.98, −0.05, 0.20) | 13.90 | 0.44 |
| (−0.20, 0.06, −0.98) | 12.00 | 0.51 |
| [−1 2 0] | 6.80 | 0.90 |

### Effective masses

The mass that counts for conduction averages over every valley and band that the carriers occupy. With one time τ between collisions, σ = ne²τ/m, so the calculated σ/τ and n give the tensor 1/m without any knowledge of τ.

For holes at 300 K, BoltzTraP2 returned these densities and conductivities, with σ/τ in 10¹⁶ S/(m s):

| Fermi level into the band (eV) | Holes per cm³ | xx | xy | xz | yy | yz | zz |
| --- | --- | --- | --- | --- | --- | --- | --- |
| −0.280 | 1.43×10¹⁶ | 0.0010 | 0.0006 | 0.0000 | 0.0071 | 0.0001 | 0.0004 |
| −0.260 | 3.09×10¹⁶ | 0.0022 | 0.0014 | 0.0000 | 0.0154 | 0.0002 | 0.0009 |
| −0.240 | 6.71×10¹⁶ | 0.0047 | 0.0030 | −0.0001 | 0.0334 | 0.0004 | 0.0019 |
| −0.220 | 1.45×10¹⁷ | 0.0103 | 0.0064 | −0.0001 | 0.0725 | 0.0008 | 0.0042 |
| −0.200 | 3.15×10¹⁷ | 0.0222 | 0.0139 | −0.0003 | 0.1571 | 0.0017 | 0.0091 |
| −0.180 | 6.83×10¹⁷ | 0.0482 | 0.0302 | −0.0006 | 0.3405 | 0.0036 | 0.0197 |
| −0.160 | 1.48×10¹⁸ | 0.1044 | 0.0654 | −0.0012 | 0.7375 | 0.0078 | 0.0426 |
| −0.140 | 3.20×10¹⁸ | 0.2260 | 0.1417 | −0.0027 | 1.5966 | 0.0168 | 0.0922 |
| −0.120 | 6.93×10¹⁸ | 0.4883 | 0.3067 | −0.0058 | 3.4511 | 0.0364 | 0.1989 |
| −0.100 | 1.49×10¹⁹ | 1.0514 | 0.6623 | −0.0128 | 7.4355 | 0.0783 | 0.4274 |
| −0.080 | 3.20×10¹⁹ | 2.2464 | 1.4242 | −0.0288 | 15.9091 | 0.1672 | 0.9090 |
| −0.060 | 6.78×10¹⁹ | 4.7241 | 3.0345 | −0.0665 | 33.5485 | 0.3511 | 1.8930 |

Between those rows, the 1.0×10¹⁷ holes per cm³ of a net doping of 10¹⁷ have this σ/τ, in the same unit:

```
    0.007057     0.004421    -0.000082
    0.004421     0.049852     0.000526
   -0.000082     0.000526     0.002881
```

Dividing by ne²/mₑ = 0.2818, also in that unit, gives 1/m in 1/mₑ:

```
    0.02504     0.01569    -0.00029
    0.01569     0.17691     0.00187
   -0.00029     0.00187     0.01022
```

Its principal masses are 5.6 along [0 1 0], over 30 along [1 0 0] and over 30 along [0 0 1]. The conductivity mass of grains side by side is their harmonic mean, 14.1 mₑ. The Fermi level lies 0.230 eV from the edge, inside the gap, where one parabolic band of free electrons would hold 3.48×10¹⁵ per cm³. The density-of-states mass is therefore (1.00×10¹⁷/3.48×10¹⁵)^(2/3) = 9.39 mₑ.

With four different tenths of the k-points left out of the fit, though never the two at the edges, the conductivity mass is 14.09, 14.09, 14.18 and 14.11. Its largest change, 0.054 mₑ, is taken as the error from the sampling.

For electrons at 300 K, BoltzTraP2 returned these densities and conductivities, with σ/τ in 10¹⁶ S/(m s):

| Fermi level into the band (eV) | Electrons per cm³ | xx | xy | xz | yy | yz | zz |
| --- | --- | --- | --- | --- | --- | --- | --- |
| −0.172 | 1.31×10¹⁶ | 0.0831 | 0.0019 | −0.0023 | 0.0378 | −0.0024 | 0.0716 |
| −0.152 | 2.85×10¹⁶ | 0.1801 | 0.0042 | −0.0050 | 0.0820 | −0.0053 | 0.1551 |
| −0.132 | 6.16×10¹⁶ | 0.3900 | 0.0091 | −0.0109 | 0.1775 | −0.0115 | 0.3358 |
| −0.112 | 1.33×10¹⁷ | 0.8435 | 0.0196 | −0.0236 | 0.3839 | −0.0249 | 0.7262 |
| −0.092 | 2.88×10¹⁷ | 1.8197 | 0.0424 | −0.0508 | 0.8280 | −0.0536 | 1.5666 |
| −0.072 | 6.17×10¹⁷ | 3.9046 | 0.0909 | −0.1089 | 1.7761 | −0.1152 | 3.3611 |
| −0.052 | 1.31×10¹⁸ | 8.2852 | 0.1931 | −0.2306 | 3.7667 | −0.2447 | 7.1307 |
| −0.032 | 2.72×10¹⁸ | 17.2001 | 0.4016 | −0.4770 | 7.8107 | −0.5092 | 14.7981 |
| −0.012 | 5.43×10¹⁸ | 34.3369 | 0.8039 | −0.9463 | 15.5600 | −1.0206 | 29.5227 |
| +0.008 | 1.02×10¹⁹ | 64.5089 | 1.5150 | −1.7612 | 29.1325 | −1.9287 | 55.4102 |
| +0.028 | 1.78×10¹⁹ | 112.0660 | 2.6351 | −3.0246 | 50.3621 | −3.3738 | 96.1393 |
| +0.048 | 2.85×10¹⁹ | 179.0910 | 4.1965 | −4.7804 | 79.9856 | −5.4233 | 153.4270 |
| +0.068 | 4.25×10¹⁹ | 265.1690 | 6.1498 | −7.0187 | 117.5830 | −8.0489 | 226.8570 |
| +0.088 | 5.94×10¹⁹ | 368.5160 | 8.4046 | −9.7028 | 162.1200 | −11.1565 | 314.8600 |
| +0.108 | 7.90×10¹⁹ | 487.0830 | 10.8693 | −12.7773 | 212.4350 | −14.6318 | 415.6380 |

Between those rows, the 1.0×10¹⁷ electrons per cm³ of a net doping of 10¹⁷ have this σ/τ, in the same unit:

```
    0.6327     0.0147    -0.0177
    0.0147     0.2879    -0.0186
   -0.0177    -0.0186     0.5447
```

Dividing by ne²/mₑ = 0.2818, also in that unit, gives 1/m in 1/mₑ:

```
    2.245     0.052    -0.063
    0.052     1.022    -0.066
   -0.063    -0.066     1.933
```

Its principal masses are 0.44 along (0.98, 0.05, −0.20), 0.52 along (0.20, −0.06, 0.98) and 0.99 along [−1 2 0]. The conductivity mass of grains side by side is their harmonic mean, 0.577 mₑ. The Fermi level lies 0.119 eV from the edge, inside the gap, where one parabolic band of free electrons would hold 2.50×10¹⁷ per cm³. The density-of-states mass is therefore (1.00×10¹⁷/2.50×10¹⁷)^(2/3) = 0.543 mₑ.

With four different tenths of the k-points left out of the fit, though never the two at the edges, the conductivity mass is 0.5768, 0.5766, 0.5766 and 0.5772. Its largest change, 3.2×10⁻⁴ mₑ, is taken as the error from the sampling. BoltzTraP2's four fits and sums, for both carriers, took 19 s on 4 CPUs (AMD EPYC).

Hotter carriers reach further from the edge, where a band is no longer a parabola and other valleys begin:

| Carriers | T (K) | Lightest | Middle | Heaviest | Conductivity mass | Density-of-states mass |
| --- | --- | --- | --- | --- | --- | --- |
| holes | 300 | 5.60 | over 30 | over 30 | 14.1 | 9.39 |
| holes | 600 | 8.16 | over 30 | over 30 | 20.5 | 7.08 |
| holes | 900 | 11.4 | over 30 | over 30 | 27.8 | 6.01 |
| electrons | 300 | 0.442 | 0.520 | 0.985 | 0.577 | 0.543 |
| electrons | 600 | 0.456 | 0.539 | 1.06 | 0.601 | 0.582 |
| electrons | 900 | 0.472 | 0.562 | 1.18 | 0.632 | 0.607 |

### The undoped crystal

A band holds carriers as N = 2(m kT/2πħ²)^(3/2) levels at its edge would, with m the density-of-states mass above. Heat then excites nᵢ = √(N_c N_v) exp(−E_g/2kT) of each kind. The gap is 2.002 eV, as these bands have it, and is kept at its value for atoms at rest.

| T (K) | N_c (per cm³) | N_v (per cm³) | E_g/2kT | nᵢ (per cm³) | Fermi level above the valence top (eV) |
| --- | --- | --- | --- | --- | --- |
| 300 | 1.00×10¹⁹ | 7.22×10²⁰ | 38.71 | 1310 | 1.056 |
| 600 | 3.15×10¹⁹ | 1.34×10²¹ | 19.36 | 8.05×10¹¹ | 1.098 |
| 900 | 6.17×10¹⁹ | 1.92×10²¹ | 12.90 | 8.56×10¹⁴ | 1.134 |

### The Hall effect

With one kind of carrier alone, a Hall measurement gives n/r in place of the carriers' density n. With one time between collisions, the factor r is 1 for a single parabolic band, and departs from it where bands are warped or where light and heavy carriers conduct together. The sums were taken on a mesh of 99×63×55. For each carrier, S is the sum of v²(−∂f/∂E) along an axis, in 1/mₑ, and A is that of the slopes times the band's curvature in the plane of two axes, in 1/mₑ². For a field along axis 3, r₃ = A₁₂/(S₁S₂), and likewise for the others. None is given where the carriers would have to move along an axis with a mass over 3, since they would hop. A time that changes with energy would raise r. The fit and these sums took 12 s on 16 CPUs (AMD EPYC).

For electrons, axes 1, 2 and 3 lie along (−0.98, −0.05, 0.20), (−0.20, 0.06, −0.98) and [−1 2 0].

| T (K) | Per cm³ | S₁ | S₂ | S₃ | A₂₃ | A₁₃ | A₁₂ | r₁ | r₂ | r₃ |
| --- | --- | --- | --- | --- | --- | --- | --- | --- | --- | --- |
| 300 | 10¹⁷ | 2.260 | 1.924 | 1.015 | 1.952 | 2.293 | 4.351 | 1.00 | 1.00 | 1.00 |
| 300 | 10¹⁹ | 2.254 | 1.916 | 1.005 | 1.923 | 2.263 | 4.320 | 1.00 | 1.00 | 1.00 |
| 300 | 10²⁰ | 2.183 | 1.844 | 0.9324 | 1.714 | 2.032 | 4.031 | 1.00 | 1.00 | 1.00 |
| 600 | 10¹⁷ | 2.195 | 1.857 | 0.9410 | 1.746 | 2.068 | 4.085 | 1.00 | 1.00 | 1.00 |
| 600 | 10¹⁹ | 2.188 | 1.850 | 0.9336 | 1.725 | 2.045 | 4.059 | 1.00 | 1.00 | 1.00 |
| 600 | 10²⁰ | 2.128 | 1.791 | 0.8687 | 1.547 | 1.849 | 3.824 | 0.99 | 1.00 | 1.00 |
| 900 | 10¹⁷ | 2.118 | 1.780 | 0.8485 | 1.507 | 1.808 | 3.795 | 1.00 | 1.01 | 1.01 |
| 900 | 10¹⁹ | 2.113 | 1.774 | 0.8418 | 1.490 | 1.789 | 3.773 | 1.00 | 1.01 | 1.01 |
| 900 | 10²⁰ | 2.063 | 1.724 | 0.7814 | 1.334 | 1.619 | 3.584 | 0.99 | 1.00 | 1.01 |

### Limits

A mass's error bar is its largest change when a tenth of the k-points is left out of the fit. That covers the sampling alone, and not the functional or the model. Any open shell's filling is the one in which the run settled, and wasn't compared with others. No Boltzmann mobility is given. Moments that heat has disordered would scatter the carriers and change their bands, which this calculation leaves out. Whether the crystal can be doped is a question for its defects.

## Thermoelectric transport in Mn3Sn2SO9 (S2)

The bands are VASP's, in r²SCAN, with a Hubbard U where the polymorph has one.

The values are those of state S2, which stands for the polymorph. The bands, and any rates of scattering, are those of the calculation of the carriers.

### From the bands alone

The Seebeck coefficient S is the mean entropy that a carrier takes with it, over its charge. It depends on how the time between collisions changes with energy, and not on its size, so with few carriers, all of one kind, the bands nearly settle it. Rigid bands are filled to each doping. Two simple models show how much it hangs on the scattering: one time for all carriers, and a rate in proportion to the density of states, as sound waves give. σ/τ is the conductivity for each second of that one time. A mean S is tr(σS)/tr σ, in which each direction counts by its conductivity, so off-diagonal terms can put it outside the three entries shown. The second model's rate can turn the sign of S, which is that model's doing and no prediction. Where heat excites about as many carriers as the doping gives, electrons and holes cancel in S, which then hangs on the gap and on the ratio of their times.

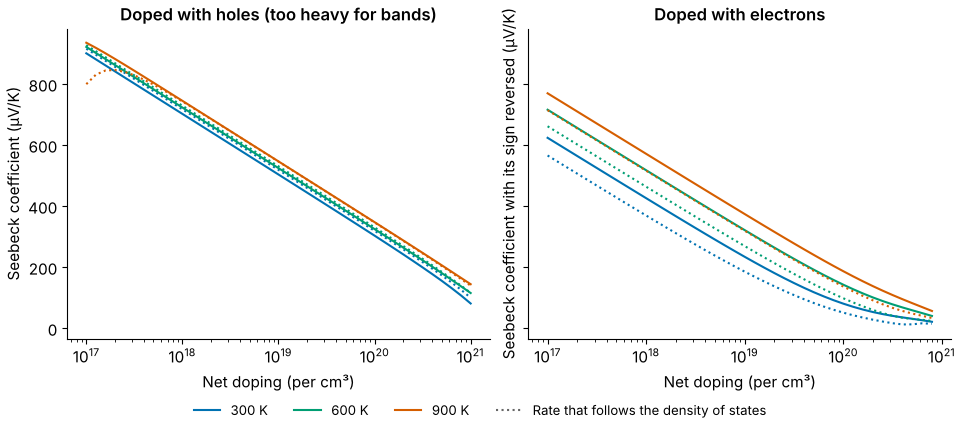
The Seebeck coefficient of Mn3Sn2SO9 (S2) from its bands alone, for grains side by side. Solid lines give every carrier the same time between collisions, and dotted ones a rate of scattering in proportion to the density of states. Where the carriers are too heavy for bands, the values are only formal.

With holes, which are too heavy for band transport, so that these are formal values, BoltzTraP2's sums give the following, with S in μV/K:

| T (K) | Net doping per cm³ | Fermi level into the band (eV) | S xx | S yy | S zz | Mean S | Mean S in the second model | σ/τ (S/(m s)) |
| --- | --- | --- | --- | --- | --- | --- | --- | --- |
| 300 | 10¹⁷ | −0.230 | +897 | +901 | +869 | +901 | +916 | 1.99×10¹⁴ |
| 300 | 3×10¹⁷ | −0.201 | +802 | +806 | +774 | +806 | +821 | 5.98×10¹⁴ |
| 300 | 10¹⁸ | −0.170 | +698 | +702 | +670 | +702 | +717 | 1.99×10¹⁵ |
| 300 | 3×10¹⁸ | −0.142 | +604 | +608 | +576 | +608 | +623 | 5.98×10¹⁵ |
| 300 | 10¹⁹ | −0.110 | +500 | +504 | +472 | +504 | +519 | 1.99×10¹⁶ |
| 300 | 3×10¹⁹ | −0.082 | +405 | +408 | +377 | +409 | +424 | 5.95×10¹⁶ |
| 300 | 10²⁰ | −0.049 | +300 | +303 | +273 | +303 | +319 | 1.97×10¹⁷ |
| 300 | 3×10²⁰ | −0.017 | +203 | +204 | +176 | +204 | +221 | 5.72×10¹⁷ |
| 300 | 10²¹ | +0.029 | +89 | +79 | +65 | +81 | +100 | 1.65×10¹⁸ |
| 600 | 10¹⁷ | −0.491 | +957 | +915 | +914 | +922 | +928 | 1.37×10¹⁴ |
| 600 | 3×10¹⁷ | −0.434 | +862 | +820 | +819 | +827 | +833 | 4.12×10¹⁴ |
| 600 | 10¹⁸ | −0.372 | +758 | +717 | +715 | +723 | +729 | 1.37×10¹⁵ |
| 600 | 3×10¹⁸ | −0.315 | +663 | +622 | +620 | +628 | +634 | 4.12×10¹⁵ |
| 600 | 10¹⁹ | −0.253 | +560 | +518 | +517 | +525 | +531 | 1.37×10¹⁶ |
| 600 | 3×10¹⁹ | −0.196 | +465 | +423 | +422 | +430 | +436 | 4.10×10¹⁶ |
| 600 | 10²⁰ | −0.132 | +362 | +318 | +318 | +325 | +331 | 1.35×10¹⁷ |
| 600 | 3×10²⁰ | −0.071 | +268 | +220 | +222 | +227 | +232 | 3.89×10¹⁷ |
| 600 | 10²¹ | +0.008 | +172 | +104 | +118 | +115 | +116 | 1.10×10¹⁸ |
| 900 | 10¹⁷ | −0.765 | +969 | +930 | +878 | +935 | +800 | 1.02×10¹⁴ |
| 900 | 3×10¹⁷ | −0.680 | +897 | +837 | +849 | +848 | +832 | 3.04×10¹⁴ |
| 900 | 10¹⁸ | −0.586 | +795 | +734 | +753 | +745 | +743 | 1.01×10¹⁵ |
| 900 | 3×10¹⁸ | −0.501 | +701 | +639 | +659 | +650 | +650 | 3.04×10¹⁵ |
| 900 | 10¹⁹ | −0.408 | +597 | +535 | +555 | +547 | +546 | 1.01×10¹⁶ |
| 900 | 3×10¹⁹ | −0.322 | +503 | +441 | +461 | +452 | +451 | 3.02×10¹⁶ |
| 900 | 10²⁰ | −0.227 | +399 | +336 | +357 | +348 | +347 | 9.95×10¹⁶ |
| 900 | 3×10²⁰ | −0.137 | +305 | +239 | +263 | +252 | +250 | 2.88×10¹⁷ |
| 900 | 10²¹ | −0.027 | +204 | +129 | +163 | +144 | +140 | 8.36×10¹⁷ |

With four different tenths of the k-points left out of the fit, the mean S at 300 K and 10¹⁹ holes per cm³ is +503.3, +503.2, +503.6 and +503.1.

With electrons, BoltzTraP2's sums give the following, with S in μV/K:

| T (K) | Net doping per cm³ | Fermi level into the band (eV) | S xx | S yy | S zz | Mean S | Mean S in the second model | σ/τ (S/(m s)) |
| --- | --- | --- | --- | --- | --- | --- | --- | --- |
| 300 | 10¹⁷ | −0.119 | −625 | −621 | −624 | −624 | −566 | 4.88×10¹⁵ |
| 300 | 3×10¹⁷ | −0.091 | −530 | −527 | −529 | −529 | −472 | 1.47×10¹⁶ |
| 300 | 10¹⁸ | −0.059 | −427 | −423 | −426 | −426 | −369 | 4.88×10¹⁶ |
| 300 | 3×10¹⁸ | −0.029 | −334 | −330 | −333 | −333 | −278 | 1.46×10¹⁷ |
| 300 | 10¹⁹ | +0.008 | −235 | −231 | −234 | −234 | −185 | 4.86×10¹⁷ |
| 300 | 3×10¹⁹ | +0.051 | −153 | −149 | −152 | −152 | −112 | 1.44×10¹⁸ |
| 300 | 10²⁰ | +0.127 | −82 | −77 | −81 | −81 | −51 | 4.66×10¹⁸ |
| 300 | 3×10²⁰ | +0.256 | −44 | −32 | −44 | −42 | −18 | 1.28×10¹⁹ |
| 600 | 10¹⁷ | −0.297 | −718 | −708 | −717 | −716 | −662 | 4.69×10¹⁵ |
| 600 | 3×10¹⁷ | −0.240 | −624 | −614 | −622 | −621 | −567 | 1.41×10¹⁶ |
| 600 | 10¹⁸ | −0.178 | −520 | −510 | −519 | −518 | −464 | 4.69×10¹⁶ |
| 600 | 3×10¹⁸ | −0.120 | −426 | −416 | −425 | −423 | −370 | 1.41×10¹⁷ |
| 600 | 10¹⁹ | −0.054 | −324 | −314 | −323 | −321 | −269 | 4.67×10¹⁷ |
| 600 | 3×10¹⁹ | +0.013 | −234 | −223 | −233 | −232 | −182 | 1.39×10¹⁸ |
| 600 | 10²⁰ | +0.108 | −146 | −132 | −145 | −143 | −98 | 4.50×10¹⁸ |
| 600 | 3×10²⁰ | +0.245 | −86 | −60 | −84 | −81 | −43 | 1.24×10¹⁹ |
| 900 | 10¹⁷ | −0.498 | −775 | −754 | −772 | −770 | −714 | 4.46×10¹⁵ |
| 900 | 3×10¹⁷ | −0.413 | −680 | −659 | −677 | −675 | −620 | 1.34×10¹⁶ |
| 900 | 10¹⁸ | −0.319 | −576 | −555 | −573 | −571 | −516 | 4.46×10¹⁶ |
| 900 | 3×10¹⁸ | −0.233 | −482 | −461 | −479 | −477 | −422 | 1.34×10¹⁷ |
| 900 | 10¹⁹ | −0.137 | −379 | −358 | −376 | −374 | −319 | 4.44×10¹⁷ |
| 900 | 3×10¹⁹ | −0.044 | −287 | −265 | −284 | −282 | −229 | 1.32×10¹⁸ |
| 900 | 10²⁰ | +0.076 | −193 | −167 | −189 | −187 | −137 | 4.29×10¹⁸ |
| 900 | 3×10²⁰ | +0.227 | −120 | −85 | −114 | −112 | −69 | 1.20×10¹⁹ |

With four different tenths of the k-points left out of the fit, the mean S at 300 K and 10¹⁹ electrons per cm³ is −234.0, −233.8, −234.0 and −234.0.

### Limits

The error bar on a Seebeck coefficient from the bands alone is its largest change when a tenth of the k-points is left out of the fit. That covers the sampling alone, and not the functional or the model. U − J is 1.7 eV on Mn d, as fixed by matching HSE06's moment in this compound. The moments were started opposed, as in the lowest of the calculated orders that fit this cell, and the cell ended with 0.0 μB. That state is kept at every temperature. Any open shell's filling is the one in which the run settled, and wasn't compared with others. No power factor is given. Moments that heat has disordered would scatter the carriers and change their bands, which this calculation leaves out. The holes are so heavy that they may hop, and the Seebeck coefficient of a band then doesn't apply. The bands are taken as rigid, and as they are at 0 K. Whether the crystal can be doped so far, or survives these temperatures, isn't decided here.
